# Simulated properties of Sr6Eu3Mn2CoCl24, polymorph S970

The nominal charges in Sr6Eu3Mn2CoCl24 are Sr +2, Eu +2, Mn +2, Co +2 and Cl -1. A structure search gave the polymorphs and their orderings their names. “The learned potential” is the interatomic potential of that search. Our DFT code, like VASP, is a plane-wave DFT code. r²SCAN+EpsX is a hybrid whose share of exact exchange is set by the crystal's calculated ε∞. These logs supplement a report on the compound, whose other calculations supply the inputs that aren't derived here.

S970, an ordered state, as partly relaxed in r²SCAN+rVV10 with no U, in fractional coordinates:
P1; a 8.660, b 8.781, c 11.763, α 96.7, β 98.9, γ 91.3
Sr 0.503 0.559 0.511
Sr 0.275 0.266 0.755
Sr 0.054 0.695 0.638
Sr 0.018 0.982 0.989
Sr 0.757 0.760 0.241
Sr 0.508 0.215 0.141
Eu 0.732 0.083 0.614
Eu 0.948 0.280 0.353
Eu 0.800 0.456 0.898
Mn 0.294 0.871 0.306
Mn 0.260 0.573 0.061
Co 0.543 0.885 0.815
Cl 0.941 0.994 0.446
Cl 0.215 0.113 0.239
Cl 0.422 0.007 0.650
Cl 0.628 0.244 0.401
Cl 0.430 0.816 0.132
Cl 0.214 0.721 0.444
Cl 0.561 0.862 0.413
Cl 0.804 0.059 0.165
Cl 0.583 0.362 0.692
Cl 0.361 0.034 0.930
Cl 0.039 0.011 0.741
Cl 0.227 0.350 0.512
Cl 0.463 0.439 0.963
Cl 0.731 0.765 0.683
Cl 0.792 0.433 0.151
Cl 0.084 0.668 0.894
Cl 0.953 0.374 0.687
Cl 0.732 0.123 0.877
Cl 0.097 0.323 0.995
Cl 0.373 0.660 0.736
Cl 0.065 0.738 0.167
Cl 0.833 0.575 0.434
Cl 0.382 0.489 0.247
Cl 0.715 0.761 0.966
Sr has 7 to 9 Cl at 2.86–3.41 Å; Eu has 7 to 9 Cl at 2.82–3.15 Å; Mn has 5 or 6 Cl at 2.38–2.62 Å; Co has 6 Cl at 2.43–2.58 Å.
By those neighbours, the Sr polyhedra share corners, edges and faces with one another and form a three-dimensional network; the Eu polyhedra share corners, edges and faces with one another and form chains; the Mn polyhedra share edges with one another and form isolated groups; no two Co share an anion. All the bonds between cations and anions together form a three-dimensional network.

A calculation below may use another cell or other axes, or relax the structure again.

## Magnetism of Sr6Eu3Mn2CoCl24, polymorph S970

These runs look for the magnetic ground state. They fix a Hubbard U, try several fillings of the open shells, and go on to compare spin orders where there are any to compare.

Starting structure, polymorph S970, from a relaxation in r²SCAN+rVV10 that didn't meet its tolerances
atoms  volume (Å³ an atom)
36     24.358

Our DFT code, linear response in r²SCAN+U, polymorph S970, in a first state, with U in = Co 4.0 eV, Eu 4.0 eV, Mn 4.0 eV, cell repeated 1×1×1
Crystal: 36 atoms, lattice volume = 876.883 Å³
Mn (atom 24 and its equivalents): n₀ = 5.2030, χ₀ = -0.0498 eV⁻¹, χ = -0.0436 eV⁻¹, U = 2.850 eV
Mn (atom 25 and its equivalents): n₀ = 5.1997, χ₀ = -0.0471 eV⁻¹, χ = -0.0417 eV⁻¹, U = 2.766 eV
Co (atom 26 and its equivalents): n₀ = 7.2332, χ₀ = -0.0786 eV⁻¹, χ = -0.0595 eV⁻¹, U = 4.083 eV
Eu (atom 33 and its equivalents): n₀ = 7.0044, χ₀ = -0.0065 eV⁻¹, χ = -0.0066 eV⁻¹, U = -0.674 eV
Eu (atom 34 and its equivalents): n₀ = 7.0047, χ₀ = -0.0056 eV⁻¹, χ = -0.0056 eV⁻¹, U = -0.299 eV
Eu (atom 35 and its equivalents): n₀ = 7.0050, χ₀ = -0.0055 eV⁻¹, χ = -0.0055 eV⁻¹, U = -1.534 eV

Mean energy of the shell's filled levels (eV), polymorph S970, and the U at which r²SCAN+U meets HSE06: U in + (HSE06 − at U in) / (at U in + 1 − at U in)
element  measured from                       HSE06  at U in  at U in + 1  U (eV)
Eu       the mean of the filled Cl p levels  4.273  3.595    3.107        2.61

Our DFT code, linear response in r²SCAN+U, polymorph S970, in the lowest state of the search below, with U in = Co 4.08 eV, Eu 2.61 eV, Mn 2.81 eV, cell repeated 1×1×1
Crystal: 36 atoms, lattice volume = 876.883 Å³
Mn (atom 24 and its equivalents): n₀ = 5.2264, χ₀ = -0.0582 eV⁻¹, χ = -0.0496 eV⁻¹, U = 2.998 eV
Mn (atom 25 and its equivalents): n₀ = 5.2222, χ₀ = -0.0550 eV⁻¹, χ = -0.0474 eV⁻¹, U = 2.920 eV
Co (atom 26 and its equivalents): n₀ = 7.2095, χ₀ = -0.0677 eV⁻¹, χ = -0.0533 eV⁻¹, U = 3.980 eV
Eu (atom 33 and its equivalents): n₀ = 7.0026, χ₀ = -0.0092 eV⁻¹, χ = -0.0091 eV⁻¹, U = 0.300 eV
Eu (atom 34 and its equivalents): n₀ = 7.0037, χ₀ = -0.0075 eV⁻¹, χ = -0.0074 eV⁻¹, U = 0.367 eV
Eu (atom 35 and its equivalents): n₀ = 7.0039, χ₀ = -0.0075 eV⁻¹, χ = -0.0075 eV⁻¹, U = -0.792 eV

Mean energy of the shell's filled levels (eV), polymorph S970, and the U at which r²SCAN+U meets HSE06: U in + (HSE06 − at U in) / (at U in + 1 − at U in)
element  measured from                       HSE06  at U in  at U in + 1  U (eV)
Eu       the mean of the filled Cl p levels  4.273  4.271    3.785        2.61

U by element, polymorph S970. The U used comes from the state before the last search, as the mean over that element's sites, and the last column is how far it moves when recalculated in that search's lowest state
element  U used (eV)  from              change (eV)
Co       4.08         linear response   -0.1
Eu       2.61         matched to HSE06  0.0
Mn       2.81         linear response   0.15

Occupation-matrix control in r²SCAN+U, polymorph S970, Mn with 5 electrons: 5 of 5 starts converged (the shell has 1 high-spin filling), and the lowest 5 are listed
start                        above lowest (eV an ion)  gap (eV)  moments (μB)
↑ xz yz xy, ↓ xz yz          0.0000                    1.00      Mn -4.40,-4.48 Co +2.73 Eu |m| 6.87 to 6.88
↑ z2 xz yz x2-y2 xy, ↓ none  0.0852                    0.61      Mn +4.40,+4.48 Co +2.72 Eu |m| 6.88 to 6.88
↑ z2 xz yz xy, ↓ xz          0.0852                    0.61      Mn +4.40,+4.48 Co +2.72 Eu |m| 6.88 to 6.88
↑ xz yz xy, ↓ xz xy          1.3182                    0.61      Mn +0.89,+4.48 Co +2.72 Eu |m| 6.87 to 6.88
↑ xz yz x2-y2 xy, ↓ xz       1.3200                    0.09      Mn +4.40,+2.91 Co +2.72 Eu |m| 6.83 to 6.86

Occupation-matrix control in r²SCAN+U, polymorph S970, Co with 7 electrons: 12 of 12 starts converged (the shell has 10 high-spin fillings), and the lowest 10 are listed
start                            above lowest (eV an ion)  gap (eV)  moments (μB)
↑ z2 xz yz xy, ↓ xz yz xy        0.0000                    1.00      Mn +4.40,+4.48 Co +2.73 Eu |m| 6.88 to 6.88
↑ z2 xz yz x2-y2 xy, ↓ x2-y2 xy  0.0016                    1.01      Mn +4.40,+4.48 Co +2.73 Eu |m| 6.88 to 6.88
↑ xz yz x2-y2 xy, ↓ xz yz xy     0.0347                    0.98      Mn +4.40,+4.48 Co +2.74 Eu |m| 6.88 to 6.88
↑ z2 xz yz x2-y2 xy, ↓ yz xy     0.1730                    0.61      Mn +4.40,+4.48 Co +2.72 Eu |m| 6.88 to 6.88
↑ z2 xz yz x2-y2 xy, ↓ xz xy     0.2077                    0.57      Mn +4.40,+4.48 Co +2.72 Eu |m| 6.88 to 6.88
↑ z2 xz yz x2-y2 xy, ↓ xz yz     0.2412                    0.51      Mn +4.40,+4.48 Co +2.73 Eu |m| 6.88 to 6.88
↑ z2 xz yz x2-y2 xy, ↓ z2 xz     0.4733                    0.99      Mn +4.40,+4.48 Co +2.76 Eu |m| 6.88 to 6.88
↑ z2 xz yz x2-y2 xy, ↓ xz x2-y2  0.4734                    0.98      Mn +4.40,+4.48 Co +2.76 Eu |m| 6.88 to 6.88
↑ z2 xz yz x2-y2 xy, ↓ yz x2-y2  0.5043                    0.93      Mn +4.40,+4.48 Co +2.77 Eu |m| 6.88 to 6.88
↑ z2 xz yz x2-y2 xy, ↓ z2 yz     0.5043                    0.93      Mn +4.40,+4.48 Co +2.77 Eu |m| 6.88 to 6.88

Occupation-matrix control in r²SCAN+U, polymorph S970, Eu with 7 electrons: 1 of 1 starts converged (its two orbital bases give 1 distinct high-spin filling), and the lowest 1 are listed
start                                              above lowest (eV an ion)  gap (eV)  moments (μB)
↑ x3 y3 z3 x(y2-z2) y(z2-x2) z(x2-y2) xyz, ↓ none  0.0000                    0.61      Mn +4.40,+4.48 Co +2.72 Eu |m| 6.88 to 6.88

U-ramping in r²SCAN+U, polymorph S970
share of U  E (eV)        gap (eV)
0           -86702.87869  0.024
0.1         -86702.63395  0.027
0.2         -86702.39709  0.031
0.4         -86701.95225  0.046
0.6         -86701.57718  0.095
0.8         -86701.29566  0.452
1           -86701.03381  0.99

The routes to the ground state at that U, polymorph S970. Each is named for its start, which the run is free to leave. The fillings tried have the nominal charge's count of electrons, or one within an electron of it. Where none of them beat the state that the search began with, an element's lowest filling is that state's
route                          E (eV)        gap (eV)  moments (μB)
lowest of all                  -86701.03437  0.998     Mn +4.40,+4.48 Co +2.73 Eu +6.88,+6.88,+6.88
each element's lowest filling  -86701.03437  0.998     Mn +4.40,+4.48 Co +2.73 Eu +6.88,+6.88,+6.88
Our code's search              -86701.01459  0.953     Mn +4.40,+4.48 Co +2.74 Eu +6.88,+6.88,+6.88
U-ramping                      -86701.03381  0.99      Mn +4.40,+4.48 Co +2.73 Eu +6.88,+6.88,+6.88

Unlike fillings after relaxation of the cell and atoms in r²SCAN+U+D4, polymorph S970. The spin orders are calculated on filling 1
state      atoms  volume (Å³ an atom)  space group  E (eV)        gap (eV)  moments (μB)
filling 1  36     25.112               P1           -86704.37106  1.427     Mn +4.44,+4.51 Co +2.73 Eu +6.90,+6.89,+6.89
filling 2  36     25.112               P1           -86704.37105  1.426     Mn +4.44,+4.51 Co +2.73 Eu +6.90,+6.89,+6.89

The primitive cell to which the supercells and wavevectors below refer, and its spins, polymorph S970
a =   8.7360   0.0018  -0.0154  (Å; length 8.736)
b =  -0.2051   8.8734   0.0030  (Å; length 8.876)
c =  -1.8616  -1.4303  11.6649  (Å; length 11.899)
element  fractional position   moment (μB)
Mn       0.2931 0.8669 0.3054  +4.44
Mn       0.2578 0.5706 0.0598  +4.51
Co       0.5398 0.8828 0.8163  +2.73
Eu       0.7362 0.0891 0.6093  +6.90
Eu       0.9538 0.2832 0.3503  +6.89
Eu       0.8003 0.4558 0.8979  +6.89

Collinear spin orders in r²SCAN+U, polymorph S970: the lowest 14 of 36, each against parallel spins in its own supercell (rows of the matrix on the primitive cell)
supercell    spins         above parallel (meV a primitive cell)  gap (eV)
101/011/002  udddduduuuud  -5.771                                 1.45
100/011/002  udddduduuuud  -5.597                                 1.45
101/011/002  uddduuduuudd  -5.380                                 1.45
100/020/001  udddduduuuud  -5.260                                 1.45
101/010/002  udduuuduuddd  -5.090                                 1.46
100/010/001  udduud        -5.040                                 1.45
100/010/001  udduuu        -4.787                                 1.45
100/010/001  uuduuu        -4.765                                 1.45
100/010/001  uddudd        -3.997                                 1.45
101/011/002  uduuuududddd  -3.955                                 1.46
101/011/002  uudddddduuuu  -3.898                                 1.45
100/010/001  ududdd        -3.856                                 1.46
100/010/001  ududdu        -3.082                                 1.45
100/010/001  uududd        -3.060                                 1.45

The order that is called the lowest from here on, polymorph S970
udddduduuuud in 101/011/002

Heisenberg fit, E = −Σ J s·s′ over pairs of unit spins within 7.0 Å, polymorph S970: 36 orders, rms energy 3.287 meV, rms miss of an order that is left out 0.421 meV
pair   distance (Å)  pairs a cell  J (meV)         error (meV)
Co–Eu  3.82–3.82     1             -2.286          0.058
Co–Eu  4.59–4.59     1             -0.231          0.055
Co–Eu  5.44–5.44     1             0.445           0.055
Co–Mn  5.10–5.10     1             -0.098          0.057
Co–Mn  6.10–6.10     1             -0.214          0.057
Co–Mn  6.53–6.53     1             0.001           0.056
Eu–Eu  4.36–4.41     2             0.311           0.033
Eu–Eu  5.73–5.73     1             not determined
Eu–Eu  6.87–6.91     2             not determined
Eu–Mn  4.20–4.20     1             -0.213          0.060
Eu–Mn  4.82–4.82     1             0.107           0.062
Eu–Mn  5.05–5.05     1             0.402           0.056
Eu–Mn  5.46–5.49     2             0.235           0.034
Eu–Mn  6.03–6.03     1             0.052           0.064
Eu–Mn  6.63–6.71     3             0.063           0.034
Mn–Mn  3.67–3.67     1             -0.381          0.056

Our DFT code, HSE06, polymorph S970, the lowest order, run in supercell 101/011/002
Crystal: 72 atoms, lattice volume = 1808.046 Å³
Magnetization: 0.0000 μB (326.0000 up, 326.0000 down)
Absolute magnetization: 68.4552 μB (∫|ρ↑−ρ↓|, with the PAW one-centre terms)
E sigma→0 (E₀):  -173024.855177 eV

Our DFT code, HSE06, polymorph S970, a rival (uddduuduuudd in 101/011/002), run in supercell 101/011/002
Crystal: 72 atoms, lattice volume = 1808.046 Å³
Magnetization: 0.0000 μB (326.0000 up, 326.0000 down)
Absolute magnetization: 68.4343 μB (∫|ρ↑−ρ↓|, with the PAW one-centre terms)
E sigma→0 (E₀):  -173024.855001 eV

That rival above the lowest order, polymorph S970. It is the closest among the orders that fit one supercell with the lowest, kept their moments before the hybrid and differ from it in the fitted pairs' alignments. The hybrid's difference is rounded to a hundredth of a meV
functional  meV a primitive cell
r²SCAN+U    0.391
HSE06       0.090
other orders that lie below that rival in r²SCAN+U and weren't run in HSE06: 1, the nearest within 0.175 meV of the lowest

The lowest order after its own relaxation in r²SCAN+U+D4, polymorph S970. A supercell has its own k-mesh, so this energy doesn't compare with the primitive cell's
state         atoms  volume (Å³ an atom)  space group  E (eV)         gap (eV)  moments (μB)
lowest order  72     25.103               P1           -173408.75792  1.449     Mn +4.44,-4.51,-4.44,+4.51 Co -2.72,+2.72 Eu -6.90,-6.89,+6.89,+6.90,+6.89,-6.89



Our DFT code, the lowest of the runs with spin–orbit coupling, polymorph S970. Fully relativistic potentials give this energy a zero of its own.
r²SCAN+U gives a shell that isn't half full too little orbital moment, in an f shell by several times, so its orbital and total moments here are unreliable
Magnetization: |M| = 0.0000 μB,  M = (-0.0000, -0.0000, -0.0000) μB
E sigma→0 (E₀):  -173217.044898 eV
--- Hubbard shell moments (per corrected site; Tr N in electrons; μ in μ_B) ---
  shell 0 (Mn): Tr N=5.2145  μ_S=(+4.7490, +0.0000, +0.0000)  μ_L=(+0.0022, -0.0002, -0.0002)  μ=(+4.7512, -0.0002, -0.0002)
  shell 1 (Mn): Tr N=5.2121  μ_S=(-4.7580, +0.0000, +0.0000)  μ_L=(-0.0022, -0.0001, +0.0001)  μ=(-4.7602, -0.0001, +0.0001)
  shell 2 (Co): Tr N=7.2140  μ_S=(-2.7654, +0.0000, -0.0001)  μ_L=(-0.0950, +0.0012, -0.0044)  μ=(-2.8604, +0.0012, -0.0045)
  shell 3 (Eu): Tr N=7.0001  μ_S=(-6.9432, +0.0000, -0.0000)  μ_L=(-0.0040, -0.0004, +0.0007)  μ=(-6.9472, -0.0004, +0.0007)
  shell 4 (Eu): Tr N=7.0038  μ_S=(-6.9495, -0.0000, +0.0000)  μ_L=(-0.0066, +0.0001, -0.0004)  μ=(-6.9561, +0.0001, -0.0003)
  (the other shells' lines are left out)

Our DFT code, high-frequency dielectric tensor by linear response in HSE06, polymorph S970, and the hybrid's share of exact exchange
  3.114   -0.019    0.031
 -0.019    3.110    0.012
  0.031    0.012    3.083
3 / trace = 3 / 9.308 = 0.322
Our DFT code warned that the k-mesh looks too coarse for this response.

On the structure relaxed in r2SCAN+EpsX+D4, polymorph S970 (72 atoms, P1, 24.87 Å³ an atom). The gaps are between the points of a coarse k-mesh, and so are upper limits
method and order                E (eV)         gap (eV)  net moment (μB)  moments (μB)
r2SCAN+EpsX+D4, lowest order    -173379.56954  4.874     0.0              Mn +4.47,-4.54,-4.47,+4.54 Co -2.75,+2.75 Eu -6.93,-6.92,+6.92,+6.93,+6.92,-6.92
r2SCAN+EpsX+D4, parallel spins  -173379.56152  4.867     68.0             Mn +4.47,+4.54,+4.47,+4.54 Co +2.75,+2.75 Eu +6.93,+6.92,+6.93,+6.93,+6.92,+6.93
HSE06+D4, lowest order          -173039.98548  2.03      0.0              Mn +4.41,-4.48,-4.41,+4.48 Co -2.69,+2.69 Eu -6.91,-6.89,+6.90,+6.91,+6.89,-6.90

The lowest order's own cell after that relaxation, and its moments over 0.3 μB, polymorph S970
a =   8.4985   8.8404  -0.0087  (Å; length 12.263)
b =   8.9147  -8.8441  -0.0186  (Å; length 12.557)
c =  -6.8542   1.4237 -11.6182  (Å; length 13.564)
element  fractional position   moment (μB)
Mn       0.4267 0.5615 0.6951  +4.47
Mn       0.3844 0.8132 0.9400  -4.54
Co       0.3032 0.4204 0.1836  -2.75
Eu       0.1075 0.0192 0.3911  -6.93
Eu       0.4453 0.1607 0.6503  -6.92
Eu       0.1795 0.7227 0.1020  +6.92
Mn       0.9267 0.0615 0.6951  -4.47
Mn       0.8844 0.3132 0.9400  +4.54
Co       0.8032 0.9204 0.1836  +2.75
Eu       0.6075 0.5192 0.3911  +6.93
Eu       0.9453 0.6607 0.6503  +6.92
Eu       0.6795 0.2227 0.1020  -6.92

### Limits

An order is the lowest only among the collinear ones that were tried, and on the one state of the open shells that they started from. Any temperature is for classical spins with fitted couplings. For an open f shell that isn't half filled, those leave out the shell's large anisotropy, and the temperature is no prediction.

## Thermal expansion and heat capacity of polymorph S970

The phonons here are calculated in the learned interatomic potential that was used for the structure search.

A harmonic crystal doesn't expand. A real one does because its frequencies change with strain, so that straining it can lower the phonons' free energy at the cost of some elastic energy. Two routes are taken. The first expands to first order about the static structure, which gives every direction. The second finds the least of the free energy over several volumes, which also gives the bulk modulus against temperature, but it keeps the static shape of the cell at each volume. Neither includes the change of frequency that the phonons' own amplitudes bring.

### Polymorph S970

The structure (P1, 36 atoms) was taken from DFT and relaxed again in the learned potential, since phonons need a structure at rest in the forces that are used. Its volume went from 24.358 to 24.710 Å³ per atom, a change of 1.4%, and the furthest that an atom moved within the cell was 0.159 Å. The conventional cell is then a = 8.680, b = 8.845 and c = 11.823 Å, with α = 96.9°, β = 99.0° and γ = 91.0°.

The force constants come from moving each of the 36 atoms of the primitive cell by ±0.02 Å along three axes, in a supercell of 252 atoms whose shortest repeat is 18.6 Å. On a mesh of 8×8×6 wave vectors, which avoids Γ, the frequencies reach 9.23 THz and average 4.38 THz. The lowest is 0.15 THz, so none is imaginary.

The mesh's modes are spread as follows, per atom of the crystal. Each mode is divided among the elements by their shares of its kinetic energy.

| Frequency (THz) | All | Cl | Mn | Co | Sr | Eu |
| --- | --- | --- | --- | --- | --- | --- |
| 0.00 to 0.31 | 0.0013 | 0.0006 | 0.0001 | 0.0000 | 0.0003 | 0.0003 |
| 0.31 to 0.62 | 0.0075 | 0.0031 | 0.0004 | 0.0002 | 0.0020 | 0.0018 |
| 0.62 to 0.92 | 0.0295 | 0.0121 | 0.0011 | 0.0008 | 0.0075 | 0.0080 |
| 0.92 to 1.23 | 0.0560 | 0.0227 | 0.0029 | 0.0009 | 0.0139 | 0.0156 |
| 1.23 to 1.54 | 0.0932 | 0.0352 | 0.0053 | 0.0016 | 0.0234 | 0.0277 |
| 1.54 to 1.85 | 0.1291 | 0.0426 | 0.0077 | 0.0024 | 0.0384 | 0.0379 |
| 1.85 to 2.15 | 0.1418 | 0.0432 | 0.0107 | 0.0031 | 0.0470 | 0.0377 |
| 2.15 to 2.46 | 0.1445 | 0.0494 | 0.0098 | 0.0045 | 0.0503 | 0.0306 |
| 2.46 to 2.77 | 0.1269 | 0.0507 | 0.0070 | 0.0046 | 0.0453 | 0.0193 |
| 2.77 to 3.08 | 0.1233 | 0.0606 | 0.0059 | 0.0048 | 0.0370 | 0.0149 |
| 3.08 to 3.38 | 0.1580 | 0.0909 | 0.0072 | 0.0061 | 0.0421 | 0.0117 |
| 3.38 to 3.69 | 0.1619 | 0.1007 | 0.0081 | 0.0044 | 0.0402 | 0.0085 |
| 3.69 to 4.00 | 0.1453 | 0.1014 | 0.0083 | 0.0044 | 0.0252 | 0.0060 |
| 4.00 to 4.31 | 0.1700 | 0.1250 | 0.0090 | 0.0062 | 0.0241 | 0.0058 |
| 4.31 to 4.61 | 0.1675 | 0.1283 | 0.0100 | 0.0044 | 0.0201 | 0.0048 |
| 4.61 to 4.92 | 0.1697 | 0.1371 | 0.0080 | 0.0043 | 0.0164 | 0.0039 |
| 4.92 to 5.23 | 0.1489 | 0.1243 | 0.0046 | 0.0038 | 0.0128 | 0.0035 |
| 5.23 to 5.54 | 0.1302 | 0.1125 | 0.0042 | 0.0021 | 0.0090 | 0.0025 |
| 5.54 to 5.84 | 0.1231 | 0.1057 | 0.0052 | 0.0023 | 0.0074 | 0.0026 |
| 5.84 to 6.15 | 0.1374 | 0.1201 | 0.0045 | 0.0026 | 0.0086 | 0.0017 |
| 6.15 to 6.46 | 0.1412 | 0.1243 | 0.0036 | 0.0024 | 0.0094 | 0.0015 |
| 6.46 to 6.77 | 0.1240 | 0.1091 | 0.0039 | 0.0025 | 0.0072 | 0.0012 |
| 6.77 to 7.07 | 0.0985 | 0.0847 | 0.0048 | 0.0037 | 0.0044 | 0.0010 |
| 7.07 to 7.38 | 0.0747 | 0.0621 | 0.0044 | 0.0046 | 0.0029 | 0.0006 |
| 7.38 to 7.69 | 0.0687 | 0.0549 | 0.0087 | 0.0029 | 0.0018 | 0.0004 |
| 7.69 to 8.00 | 0.0683 | 0.0562 | 0.0085 | 0.0016 | 0.0018 | 0.0003 |
| 8.00 to 8.30 | 0.0318 | 0.0238 | 0.0045 | 0.0023 | 0.0011 | 0.0003 |
| 8.92 to 9.23 | 0.0278 | 0.0188 | 0.0085 | 0.0001 | 0.0003 | 0.0000 |

#### Heat capacity and entropy

With x = hν/kT, a mode adds k·x²eˣ/(eˣ − 1)² to the heat capacity, k[x/(eˣ − 1) − ln(1 − e⁻ˣ)] to the entropy, and hν/2 + kT ln(1 − e⁻ˣ) to the free energy. These are averaged over the mesh, and given per atom. The mean square frequency is 22.86 THz², which corresponds to a Debye temperature of (h/k)·√(5⟨ν²⟩/3) = 296 K.

| T (K) | Free energy (meV) | Energy (meV) | Entropy (k) | Cv (k) | Cv (J/(g K)) |
| --- | --- | --- | --- | --- | --- |
| 0 | 27.15 | 27.15 | 0.0000 | 0.0000 | 0.0000 |
| 30 | 26.99 | 27.54 | 0.2131 | 0.4728 | 0.0707 |
| 40 | 26.73 | 28.08 | 0.3892 | 0.7674 | 0.1148 |
| 50 | 26.31 | 28.86 | 0.5921 | 1.0592 | 0.1584 |
| 75 | 24.45 | 31.84 | 1.1437 | 1.6683 | 0.2495 |
| 100 | 21.40 | 35.91 | 1.6838 | 2.0762 | 0.3105 |
| 125 | 17.23 | 40.68 | 2.1773 | 2.3375 | 0.3496 |
| 150 | 12.05 | 45.91 | 2.6195 | 2.5078 | 0.3751 |
| 200 | −0.91 | 57.19 | 3.3710 | 2.7025 | 0.4042 |
| 250 | −16.80 | 69.07 | 3.9859 | 2.8028 | 0.4192 |
| 300 | −35.12 | 81.28 | 4.5025 | 2.8603 | 0.4278 |
| 350 | −55.50 | 93.69 | 4.9463 | 2.8961 | 0.4332 |
| 400 | −77.66 | 106.22 | 5.3347 | 2.9199 | 0.4367 |
| 450 | −101.41 | 118.84 | 5.6796 | 2.9363 | 0.4392 |
| 500 | −126.56 | 131.52 | 5.9896 | 2.9482 | 0.4410 |
| 600 | −180.56 | 156.99 | 6.5286 | 2.9639 | 0.4433 |
| 700 | −238.84 | 182.58 | 6.9863 | 2.9734 | 0.4447 |
| 800 | −300.80 | 208.23 | 7.3837 | 2.9796 | 0.4457 |
| 900 | −365.97 | 233.93 | 7.7350 | 2.9838 | 0.4463 |
| 1000 | −434.00 | 259.65 | 8.0495 | 2.9869 | 0.4467 |

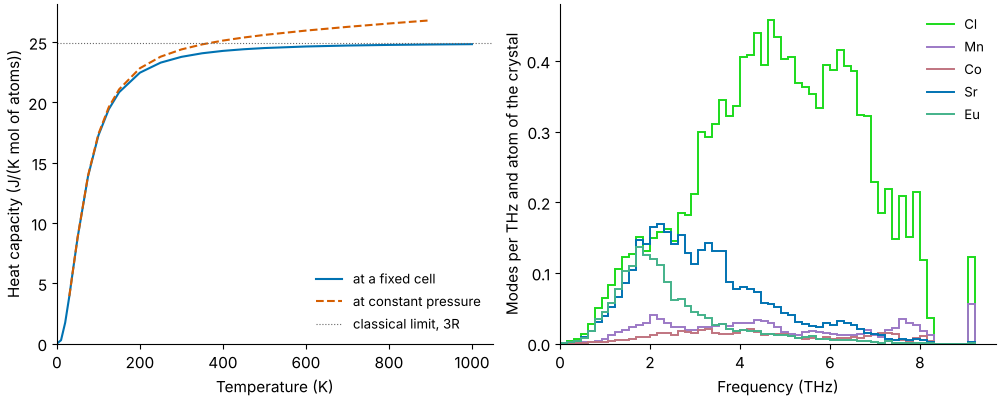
The lattice's heat capacity in S970 (left), and the density of the phonons from which it comes, divided among the elements by their shares of each mode's kinetic energy (right). The curve at constant pressure ends before the strain from warming passes 1.7% in the mean or 3% in one direction.

#### Stiffness

The cell was strained by ±0.6% in each of the six Voigt directions, with shears as engineering strains, and its atoms were relaxed each time. x, y and z are the Cartesian axes in which the conventional cell's unit vectors are a = (1.000, 0.003, 0.000), b = (−0.021, 1.000, −0.001), c = (−0.155, −0.122, 0.980). Stresses are in GPa, and positive in tension.

| Strain | xx | yy | zz | yz | xz | xy | Energy (meV/atom) | Largest shift (Å) |
| --- | --- | --- | --- | --- | --- | --- | --- | --- |
| +xx | 0.365 | 0.133 | 0.158 | 0.004 | 0.003 | −0.018 | 0.174 | 0.019 |
| −xx | −0.388 | −0.139 | −0.164 | −0.004 | 0.000 | 0.019 | 0.181 | 0.020 |
| +yy | 0.135 | 0.311 | 0.154 | 0.000 | −0.005 | −0.048 | 0.148 | 0.042 |
| −yy | −0.136 | −0.315 | −0.156 | 0.000 | 0.007 | 0.055 | 0.149 | 0.047 |
| +zz | 0.159 | 0.153 | 0.359 | 0.005 | 0.005 | 0.000 | 0.171 | 0.022 |
| −zz | −0.164 | −0.157 | −0.378 | −0.004 | −0.005 | 0.002 | 0.177 | 0.024 |
| +yz | 0.004 | −0.001 | 0.003 | 0.086 | 0.005 | 0.015 | 0.043 | 0.019 |
| −yz | −0.005 | 0.001 | −0.005 | −0.087 | −0.005 | −0.013 | 0.044 | 0.017 |
| +xz | 0.000 | −0.006 | 0.004 | 0.006 | 0.092 | −0.007 | 0.046 | 0.017 |
| −xz | −0.003 | 0.005 | −0.005 | −0.005 | −0.091 | 0.007 | 0.046 | 0.017 |
| +xy | −0.018 | −0.049 | 0.001 | 0.013 | −0.006 | 0.069 | 0.035 | 0.034 |
| −xy | 0.019 | 0.053 | 0.003 | −0.015 | 0.008 | −0.064 | 0.034 | 0.042 |

Each column of the stiffness is the difference between two such stresses over 0.012. So C₁₁ = (0.365 − (−0.388))/0.012 = 62.8 GPa. Making the matrix symmetric and giving it the relaxed structure's symmetry changes no entry by more than 0.1 GPa.

| C (GPa) | xx | yy | zz | yz | xz | xy |
| --- | --- | --- | --- | --- | --- | --- |
| xx | 62.8 | 22.6 | 26.9 | 0.7 | 0.3 | −3.1 |
| yy | 22.6 | 52.2 | 25.8 | −0.1 | −0.9 | −8.5 |
| zz | 26.9 | 25.8 | 61.4 | 0.7 | 0.8 | −0.2 |
| yz | 0.7 | −0.1 | 0.7 | 14.4 | 0.9 | 2.3 |
| xz | 0.3 | −0.9 | 0.8 | 0.9 | 15.3 | −1.2 |
| xy | −3.1 | −8.5 | −0.2 | 2.3 | −1.2 | 11.1 |

Its least eigenvalue is 7.7 GPa, so it resists every strain. Its inverse is the compliance S, and one over the sum of S's upper left nine entries is the static bulk modulus under even pressure, 33.7 GPa.

#### Grüneisen parameters

The force constants were calculated again in each of the twelve strained cells. A mode with eigenvector e and angular frequency ω then has γᵢ = −⟨e|∂D/∂εᵢ|e⟩/(2ω²) = −∂ln ω/∂εᵢ, where D is the dynamical matrix, and its volume parameter is the mean of γ along x, y and z. The optical modes at Γ are these. Modes within 0.005 THz share their mean. No separate long-range electric term is added to the phonons, so the splitting of longitudinal from transverse optical modes is missing at Γ and rough near it.

| Mode | THz | Mostly | γ xx | γ yy | γ zz | γ volume |
| --- | --- | --- | --- | --- | --- | --- |
| 4 | 0.81 | Cl 43% | −4.09 | −7.29 | −3.35 | −4.91 |
| 5 | 1.32 | Cl 44% | −1.83 | 0.90 | 2.20 | 0.42 |
| 6 | 1.36 | Cl 44% | 1.96 | 1.31 | 1.64 | 1.64 |
| 7 | 1.47 | Cl 37% | 0.82 | 0.22 | 1.76 | 0.93 |
| 8 | 1.60 | Sr 37% | −0.25 | 0.44 | 2.08 | 0.76 |
| 9 | 1.64 | Eu 43% | 1.86 | 1.21 | 0.75 | 1.27 |
| 10 | 1.69 | Eu 48% | 0.92 | 1.47 | 2.08 | 1.49 |
| 11 | 1.74 | Cl 47% | 1.13 | 0.53 | 0.85 | 0.84 |
| 12 | 1.89 | Sr 55% | 2.92 | −0.36 | 0.70 | 1.09 |
| 13 | 1.92 | Eu 34% | 1.23 | 0.48 | 1.04 | 0.92 |
| 14 | 2.02 | Sr 39% | 1.50 | 0.77 | 1.32 | 1.20 |
| 15 | 2.06 | Sr 34% | 0.99 | 0.66 | 1.96 | 1.20 |
| 16 | 2.11 | Sr 52% | 1.37 | 0.61 | 1.31 | 1.09 |
| 17 | 2.15 | Sr 35% | 0.98 | 1.38 | 1.16 | 1.17 |
| 18 | 2.17 | Cl 37% | 1.78 | 0.42 | 0.86 | 1.02 |
| 19 | 2.21 | Sr 38% | 1.32 | 1.10 | 1.55 | 1.32 |
| 20 | 2.29 | Cl 38% | 0.74 | 0.91 | 1.99 | 1.22 |
| 21 | 2.33 | Cl 38% | 1.84 | 1.73 | 1.54 | 1.70 |
| 22 | 2.39 | Cl 43% | 0.62 | 0.67 | 2.11 | 1.14 |
| 23 | 2.47 | Sr 35% | 1.79 | 1.46 | 1.69 | 1.65 |
| 24 | 2.60 | Cl 54% | 0.57 | 0.83 | 1.70 | 1.03 |
| 25 | 2.64 | Cl 51% | 1.22 | 1.98 | 1.25 | 1.48 |
| 26 | 2.81 | Cl 47% | 0.84 | 1.79 | 1.86 | 1.50 |
| 27 | 2.85 | Cl 49% | 2.17 | 1.18 | 1.87 | 1.74 |
| 28 | 2.97 | Cl 42% | 1.47 | 2.10 | 1.52 | 1.70 |
| 29 | 3.00 | Cl 65% | 1.88 | 1.68 | 1.55 | 1.70 |
| 30 | 3.02 | Cl 57% | 1.52 | 1.07 | 2.05 | 1.55 |
| 31 | 3.06 | Cl 48% | 1.48 | 1.64 | 1.67 | 1.60 |
| 32 | 3.17 | Sr 47% | 1.47 | 1.17 | 1.67 | 1.44 |
| 33 | 3.20 | Cl 61% | 2.35 | 1.58 | 2.30 | 2.08 |
| 34 | 3.25 | Cl 62% | 1.37 | 1.54 | 1.46 | 1.46 |
| 35 | 3.35 | Cl 56% | 1.62 | 1.70 | 2.12 | 1.82 |
| 36 | 3.39 | Cl 59% | 1.26 | 1.07 | 1.06 | 1.13 |
| 37 | 3.41 | Sr 48% | 2.35 | 1.71 | 1.79 | 1.95 |
| 38 | 3.44 | Cl 63% | 1.38 | 1.88 | 2.34 | 1.87 |
| 39 | 3.56 | Cl 63% | 1.64 | 1.51 | 1.31 | 1.49 |
| 40 | 3.62 | Cl 48% | 1.56 | 1.31 | 1.43 | 1.43 |
| 41 | 3.62 | Cl 66% | 1.56 | 1.31 | 1.43 | 1.43 |
| 42 | 3.65 | Cl 68% | 1.91 | 1.72 | 1.55 | 1.73 |
| 43 | 3.72 | Cl 73% | 2.40 | 1.97 | 1.48 | 1.95 |
| 44 | 3.78 | Cl 61% | 2.49 | 1.28 | 1.90 | 1.89 |
| 45 | 3.78 | Cl 69% | 2.49 | 1.28 | 1.90 | 1.89 |
| 46 | 3.85 | Cl 70% | 2.08 | 2.49 | 1.40 | 1.99 |
| 47 | 3.88 | Cl 57% | 1.49 | 1.21 | 2.11 | 1.60 |
| 48 | 4.02 | Cl 73% | 1.57 | 1.65 | 1.50 | 1.57 |
| 49 | 4.08 | Cl 54% | 1.63 | 1.36 | 1.59 | 1.53 |
| 50 | 4.12 | Cl 77% | 2.13 | 2.10 | 1.68 | 1.97 |
| 51 | 4.16 | Cl 76% | 1.25 | 1.70 | 1.69 | 1.55 |
| 52 | 4.18 | Cl 71% | 1.35 | 1.43 | 1.44 | 1.41 |
| 53 | 4.29 | Cl 85% | 1.58 | 2.04 | 2.21 | 1.94 |
| 54 | 4.32 | Cl 85% | 2.28 | 1.98 | 1.57 | 1.95 |
| 55 | 4.39 | Cl 77% | 1.14 | 1.16 | 1.30 | 1.20 |
| 56 | 4.44 | Cl 62% | 1.93 | 1.69 | 1.29 | 1.64 |
| 57 | 4.48 | Cl 76% | 1.96 | 1.77 | 1.70 | 1.81 |
| 58 | 4.51 | Cl 83% | 1.75 | 1.88 | 1.19 | 1.61 |
| 59 | 4.56 | Cl 80% | 1.57 | 1.46 | 1.51 | 1.51 |
| 60 | 4.61 | Cl 83% | 1.27 | 1.43 | 1.81 | 1.50 |
| 61 | 4.67 | Cl 75% | 1.12 | 1.26 | 1.77 | 1.38 |
| 62 | 4.71 | Cl 83% | 1.81 | 1.79 | 2.02 | 1.87 |
| 63 | 4.72 | Cl 89% | 1.45 | 2.22 | 1.38 | 1.68 |
| 64 | 4.77 | Cl 71% | 1.39 | 2.40 | 1.74 | 1.85 |
| 65 | 4.79 | Cl 85% | 1.22 | 2.31 | 2.03 | 1.85 |
| 66 | 4.85 | Cl 74% | 1.81 | 1.14 | 2.07 | 1.67 |
| 67 | 4.88 | Cl 65% | 1.71 | 1.09 | 1.36 | 1.39 |
| 68 | 4.95 | Cl 84% | 1.32 | 1.44 | 1.48 | 1.41 |
| 69 | 5.03 | Cl 82% | 1.89 | 1.29 | 1.72 | 1.63 |
| 70 | 5.04 | Cl 85% | 1.40 | 1.25 | 1.84 | 1.50 |
| 71 | 5.09 | Cl 82% | 2.09 | 1.32 | 1.56 | 1.66 |
| 72 | 5.18 | Cl 87% | 1.68 | 1.38 | 1.17 | 1.41 |
| 73 | 5.32 | Cl 84% | 1.71 | 2.31 | 1.70 | 1.91 |
| 74 | 5.34 | Cl 85% | 1.45 | 1.39 | 1.17 | 1.34 |
| 75 | 5.37 | Cl 88% | 1.29 | 1.61 | 1.24 | 1.38 |
| 76 | 5.43 | Cl 86% | 1.57 | 1.69 | 1.73 | 1.66 |
| 77 | 5.62 | Cl 88% | 1.58 | 1.60 | 1.34 | 1.51 |
| 78 | 5.65 | Cl 88% | 1.33 | 2.13 | 1.38 | 1.61 |
| 79 | 5.67 | Cl 83% | 1.69 | 1.90 | 1.63 | 1.74 |
| 80 | 5.73 | Cl 90% | 1.38 | 1.57 | 1.71 | 1.55 |
| 81 | 5.82 | Cl 86% | 1.44 | 1.49 | 1.54 | 1.49 |
| 82 | 5.85 | Cl 86% | 1.23 | 1.07 | 1.20 | 1.17 |
| 83 | 5.90 | Cl 87% | 1.32 | 1.87 | 1.53 | 1.58 |
| 84 | 6.01 | Cl 88% | 1.52 | 0.98 | 1.19 | 1.23 |
| 85 | 6.06 | Cl 86% | 1.24 | 0.99 | 1.37 | 1.20 |
| 86 | 6.16 | Cl 90% | 1.34 | 1.24 | 1.61 | 1.40 |
| 87 | 6.18 | Cl 83% | 1.25 | 1.10 | 1.30 | 1.22 |
| 88 | 6.19 | Cl 91% | 1.65 | 1.65 | 1.32 | 1.54 |
| 89 | 6.29 | Cl 83% | 0.95 | 0.88 | 1.24 | 1.03 |
| 90 | 6.36 | Cl 92% | 2.03 | 1.19 | 1.87 | 1.69 |
| 91 | 6.41 | Cl 90% | 1.32 | 1.19 | 1.13 | 1.21 |
| 92 | 6.46 | Cl 91% | 1.40 | 0.81 | 0.97 | 1.06 |
| 93 | 6.57 | Cl 88% | 1.51 | 1.07 | 1.58 | 1.39 |
| 94 | 6.63 | Cl 91% | 1.23 | 0.93 | 1.60 | 1.25 |
| 95 | 6.72 | Cl 91% | 1.15 | 1.41 | 1.66 | 1.41 |
| 96 | 6.82 | Cl 95% | 1.23 | 1.46 | 1.55 | 1.41 |
| 97 | 6.87 | Cl 85% | 0.97 | 0.89 | 1.08 | 0.98 |
| 98 | 6.99 | Cl 89% | 1.31 | 0.75 | 1.02 | 1.03 |
| 99 | 7.00 | Cl 80% | 1.06 | 0.52 | 0.94 | 0.84 |
| 100 | 7.20 | Cl 80% | 1.36 | 0.90 | 1.17 | 1.14 |
| 101 | 7.31 | Cl 89% | 1.54 | 1.40 | 0.93 | 1.29 |
| 102 | 7.44 | Cl 80% | 0.98 | 1.00 | 1.18 | 1.05 |
| 103 | 7.55 | Cl 76% | 1.18 | 0.63 | 1.64 | 1.15 |
| 104 | 7.66 | Cl 84% | 1.12 | 0.44 | 1.29 | 0.95 |
| 105 | 7.80 | Cl 74% | 1.23 | 0.59 | 1.11 | 0.98 |
| 106 | 7.89 | Cl 89% | 1.17 | 0.08 | 0.82 | 0.69 |
| 107 | 8.03 | Cl 83% | 0.79 | 0.26 | 0.67 | 0.57 |
| 108 | 9.11 | Cl 68% | 0.54 | 0.73 | 1.40 | 0.89 |

Over the whole mesh, with the branches numbered by frequency at each wave vector:

| Branch | Range (THz) | Mean γ | Its standard deviation | Heat capacity at 300 K (k) | Mostly |
| --- | --- | --- | --- | --- | --- |
| 1 | 0.15 to 1.06 | −1.47 | 1.50 | 0.999 | Cl 42% |
| 2 | 0.26 to 1.29 | 0.61 | 0.86 | 0.998 | Cl 39% |
| 3 | 0.38 to 1.34 | 0.09 | 1.29 | 0.997 | Cl 41% |
| 4 | 0.84 to 1.40 | 0.92 | 0.90 | 0.997 | Cl 39% |
| 5 | 1.16 to 1.50 | 0.98 | 0.68 | 0.996 | Cl 39% |
| 6 | 1.33 to 1.56 | 1.05 | 0.56 | 0.996 | Cl 38% |
| 7 | 1.39 to 1.61 | 1.15 | 0.41 | 0.995 | Cl 35% |
| 8 | 1.49 to 1.68 | 1.20 | 0.34 | 0.995 | Cl 35% |
| 9 | 1.58 to 1.77 | 1.33 | 0.38 | 0.994 | Cl 34% |
| 10 | 1.66 to 1.81 | 1.46 | 0.35 | 0.994 | Cl 32% |
| 11 | 1.71 to 1.86 | 1.48 | 0.32 | 0.993 | Cl 32% |
| 12 | 1.77 to 1.91 | 1.50 | 0.36 | 0.993 | Sr 33% |
| 13 | 1.86 to 2.00 | 1.50 | 0.33 | 0.992 | Sr 32% |
| 14 | 1.91 to 2.05 | 1.48 | 0.31 | 0.992 | Sr 33% |
| 15 | 1.96 to 2.09 | 1.39 | 0.31 | 0.991 | Sr 34% |
| 16 | 2.03 to 2.15 | 1.37 | 0.30 | 0.991 | Sr 33% |
| 17 | 2.08 to 2.20 | 1.35 | 0.27 | 0.990 | Sr 34% |
| 18 | 2.16 to 2.27 | 1.26 | 0.21 | 0.990 | Sr 35% |
| 19 | 2.21 to 2.35 | 1.29 | 0.24 | 0.989 | Sr 36% |
| 20 | 2.26 to 2.40 | 1.32 | 0.22 | 0.989 | Cl 35% |
| 21 | 2.31 to 2.44 | 1.31 | 0.24 | 0.988 | Cl 37% |
| 22 | 2.39 to 2.52 | 1.33 | 0.24 | 0.987 | Cl 36% |
| 23 | 2.44 to 2.59 | 1.36 | 0.23 | 0.987 | Cl 38% |
| 24 | 2.53 to 2.66 | 1.36 | 0.24 | 0.986 | Cl 40% |
| 25 | 2.58 to 2.72 | 1.36 | 0.22 | 0.985 | Cl 42% |
| 26 | 2.64 to 2.81 | 1.39 | 0.20 | 0.984 | Cl 42% |
| 27 | 2.69 to 2.86 | 1.44 | 0.19 | 0.984 | Cl 42% |
| 28 | 2.77 to 2.96 | 1.55 | 0.20 | 0.983 | Cl 47% |
| 29 | 2.85 to 3.01 | 1.55 | 0.19 | 0.982 | Cl 49% |
| 30 | 2.92 to 3.08 | 1.63 | 0.18 | 0.981 | Cl 52% |
| 31 | 2.99 to 3.11 | 1.54 | 0.19 | 0.980 | Cl 54% |
| 32 | 3.04 to 3.18 | 1.62 | 0.17 | 0.980 | Cl 58% |
| 33 | 3.12 to 3.26 | 1.57 | 0.19 | 0.979 | Cl 59% |
| 34 | 3.19 to 3.30 | 1.60 | 0.23 | 0.978 | Cl 59% |
| 35 | 3.22 to 3.36 | 1.51 | 0.19 | 0.977 | Cl 57% |
| 36 | 3.27 to 3.40 | 1.50 | 0.17 | 0.977 | Cl 55% |
| 37 | 3.32 to 3.46 | 1.51 | 0.19 | 0.976 | Cl 58% |
| 38 | 3.39 to 3.51 | 1.62 | 0.19 | 0.975 | Cl 62% |
| 39 | 3.44 to 3.56 | 1.64 | 0.18 | 0.974 | Cl 63% |
| 40 | 3.49 to 3.61 | 1.62 | 0.15 | 0.974 | Cl 62% |
| 41 | 3.54 to 3.67 | 1.69 | 0.14 | 0.973 | Cl 63% |
| 42 | 3.58 to 3.70 | 1.69 | 0.17 | 0.972 | Cl 62% |
| 43 | 3.64 to 3.75 | 1.83 | 0.22 | 0.971 | Cl 66% |
| 44 | 3.71 to 3.82 | 1.76 | 0.13 | 0.970 | Cl 69% |
| 45 | 3.77 to 3.88 | 1.70 | 0.21 | 0.969 | Cl 71% |
| 46 | 3.82 to 3.96 | 1.71 | 0.22 | 0.969 | Cl 70% |
| 47 | 3.88 to 4.00 | 1.73 | 0.17 | 0.968 | Cl 70% |
| 48 | 3.95 to 4.06 | 1.67 | 0.15 | 0.967 | Cl 72% |
| 49 | 4.00 to 4.09 | 1.68 | 0.14 | 0.966 | Cl 72% |
| 50 | 4.04 to 4.15 | 1.67 | 0.12 | 0.965 | Cl 73% |
| 51 | 4.11 to 4.20 | 1.66 | 0.12 | 0.964 | Cl 74% |
| 52 | 4.16 to 4.25 | 1.64 | 0.15 | 0.963 | Cl 74% |
| 53 | 4.20 to 4.31 | 1.65 | 0.14 | 0.962 | Cl 75% |
| 54 | 4.25 to 4.37 | 1.62 | 0.11 | 0.961 | Cl 75% |
| 55 | 4.30 to 4.41 | 1.60 | 0.12 | 0.961 | Cl 76% |
| 56 | 4.36 to 4.46 | 1.67 | 0.11 | 0.960 | Cl 75% |
| 57 | 4.40 to 4.55 | 1.69 | 0.11 | 0.959 | Cl 76% |
| 58 | 4.45 to 4.58 | 1.65 | 0.10 | 0.958 | Cl 78% |
| 59 | 4.50 to 4.61 | 1.60 | 0.12 | 0.957 | Cl 77% |
| 60 | 4.53 to 4.66 | 1.64 | 0.12 | 0.956 | Cl 78% |
| 61 | 4.61 to 4.71 | 1.65 | 0.10 | 0.955 | Cl 80% |
| 62 | 4.66 to 4.76 | 1.58 | 0.11 | 0.954 | Cl 81% |
| 63 | 4.70 to 4.80 | 1.62 | 0.12 | 0.953 | Cl 81% |
| 64 | 4.74 to 4.85 | 1.55 | 0.13 | 0.952 | Cl 82% |
| 65 | 4.79 to 4.93 | 1.56 | 0.13 | 0.951 | Cl 81% |
| 66 | 4.85 to 4.98 | 1.54 | 0.11 | 0.950 | Cl 81% |
| 67 | 4.89 to 5.03 | 1.56 | 0.09 | 0.949 | Cl 81% |
| 68 | 4.94 to 5.09 | 1.55 | 0.11 | 0.948 | Cl 83% |
| 69 | 5.00 to 5.16 | 1.55 | 0.10 | 0.947 | Cl 84% |
| 70 | 5.05 to 5.21 | 1.54 | 0.12 | 0.946 | Cl 84% |
| 71 | 5.12 to 5.31 | 1.57 | 0.09 | 0.944 | Cl 85% |
| 72 | 5.18 to 5.34 | 1.58 | 0.12 | 0.943 | Cl 85% |
| 73 | 5.27 to 5.39 | 1.62 | 0.10 | 0.942 | Cl 88% |
| 74 | 5.32 to 5.46 | 1.61 | 0.11 | 0.940 | Cl 86% |
| 75 | 5.37 to 5.52 | 1.51 | 0.11 | 0.939 | Cl 86% |
| 76 | 5.44 to 5.57 | 1.49 | 0.11 | 0.937 | Cl 85% |
| 77 | 5.54 to 5.64 | 1.58 | 0.12 | 0.936 | Cl 85% |
| 78 | 5.61 to 5.72 | 1.49 | 0.12 | 0.934 | Cl 86% |
| 79 | 5.67 to 5.77 | 1.46 | 0.12 | 0.933 | Cl 86% |
| 80 | 5.72 to 5.86 | 1.46 | 0.15 | 0.931 | Cl 86% |
| 81 | 5.81 to 5.92 | 1.44 | 0.10 | 0.930 | Cl 87% |
| 82 | 5.85 to 5.99 | 1.38 | 0.11 | 0.928 | Cl 87% |
| 83 | 5.89 to 6.04 | 1.37 | 0.10 | 0.927 | Cl 87% |
| 84 | 5.97 to 6.11 | 1.34 | 0.10 | 0.925 | Cl 88% |
| 85 | 6.04 to 6.19 | 1.33 | 0.07 | 0.924 | Cl 88% |
| 86 | 6.11 to 6.24 | 1.32 | 0.09 | 0.922 | Cl 88% |
| 87 | 6.17 to 6.31 | 1.37 | 0.11 | 0.921 | Cl 88% |
| 88 | 6.20 to 6.37 | 1.31 | 0.11 | 0.920 | Cl 88% |
| 89 | 6.28 to 6.45 | 1.30 | 0.11 | 0.918 | Cl 88% |
| 90 | 6.35 to 6.52 | 1.32 | 0.11 | 0.917 | Cl 88% |
| 91 | 6.41 to 6.56 | 1.29 | 0.10 | 0.915 | Cl 88% |
| 92 | 6.46 to 6.62 | 1.18 | 0.08 | 0.914 | Cl 89% |
| 93 | 6.54 to 6.68 | 1.29 | 0.08 | 0.912 | Cl 88% |
| 94 | 6.62 to 6.76 | 1.25 | 0.06 | 0.910 | Cl 88% |
| 95 | 6.67 to 6.82 | 1.25 | 0.08 | 0.908 | Cl 88% |
| 96 | 6.76 to 6.89 | 1.20 | 0.12 | 0.906 | Cl 87% |
| 97 | 6.85 to 7.01 | 1.24 | 0.14 | 0.904 | Cl 87% |
| 98 | 6.90 to 7.10 | 1.09 | 0.11 | 0.902 | Cl 84% |
| 99 | 6.99 to 7.18 | 1.01 | 0.10 | 0.899 | Cl 86% |
| 100 | 7.16 to 7.30 | 1.15 | 0.19 | 0.896 | Cl 81% |
| 101 | 7.26 to 7.45 | 1.24 | 0.13 | 0.893 | Cl 83% |
| 102 | 7.32 to 7.55 | 1.01 | 0.11 | 0.889 | Cl 78% |
| 103 | 7.53 to 7.64 | 1.00 | 0.10 | 0.886 | Cl 81% |
| 104 | 7.64 to 7.79 | 0.99 | 0.04 | 0.882 | Cl 83% |
| 105 | 7.78 to 8.00 | 0.78 | 0.11 | 0.878 | Cl 81% |
| 106 | 7.87 to 8.10 | 0.73 | 0.06 | 0.875 | Cl 83% |
| 107 | 7.96 to 8.28 | 0.64 | 0.08 | 0.871 | Cl 74% |
| 108 | 9.09 to 9.23 | 0.90 | 0.01 | 0.839 | Cl 68% |

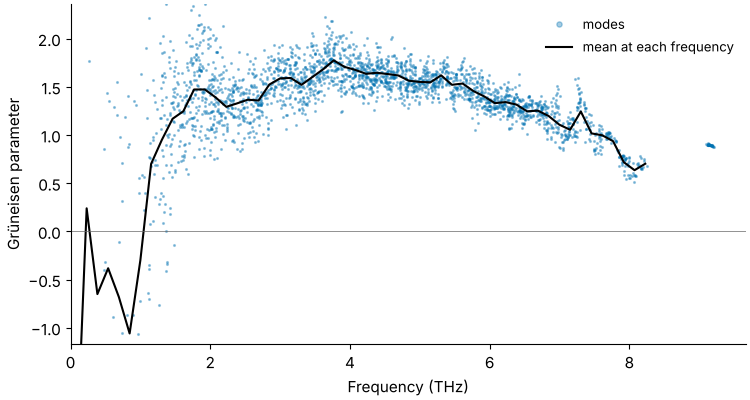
The volume Grüneisen parameters of 2,500 modes of S970 picked at random from the mesh, of which 27 lie outside the plot. A positive one softens as the crystal swells. Modes with a negative one hold 1.6% of the heat capacity at 300 K.

#### Expansion to first order

Warming at a fixed cell builds up a thermal pressure, positive in compression, whose slope with temperature is Σ c·γᵢ/V over the modes, where c is a mode's heat capacity. Letting the cell yield turns that into α = S·Σ c·γ/V. At 300 K, Cv = 2.8603 k per atom and V = 24.710 Å³ per atom, so Cv/V = 1.5982 MPa/K.

| Direction | γ, weighted by heat capacity | Thermal pressure's slope (MPa/K) | α (10⁻⁶/K) |
| --- | --- | --- | --- |
| xx | 1.424 | 2.277 | 20.13 |
| yy | 1.230 | 1.965 | 14.79 |
| zz | 1.480 | 2.365 | 23.47 |
| yz | 0.090 | 0.143 | 10.90 |
| xz | −0.093 | −0.148 | −12.08 |
| xy | −0.194 | −0.311 | −14.20 |

The first three add up to a volume coefficient of 58.4×10⁻⁶/K, and the shears are engineering strains. The tensor's principal values are 9.8, 16.2, 32.4×10⁻⁶/K. Zero-point motion alone swells the static cell by 0.67% in volume. The heat capacity at constant pressure adds T·V·α·C·α, which is 0.0742 k per atom at 300 K.

| T (K) | γ = αBV/Cv | α along a (10⁻⁶/K) | along b | along c | α volume | Volume over the static one (%) | Cp (J/(K mol of atoms)) |
| --- | --- | --- | --- | --- | --- | --- | --- |
| 30 | 0.667 | 2.88 | −3.41 | 5.59 | 5.24 | 0.668 | 3.935 |
| 40 | 0.924 | 5.05 | −1.54 | 8.18 | 11.77 | 0.677 | 6.389 |
| 50 | 1.056 | 7.23 | 0.87 | 10.49 | 18.57 | 0.692 | 8.824 |
| 75 | 1.180 | 11.70 | 6.16 | 14.99 | 32.68 | 0.757 | 13.927 |
| 100 | 1.212 | 14.63 | 9.48 | 17.90 | 41.78 | 0.851 | 17.375 |
| 125 | 1.223 | 16.47 | 11.46 | 19.77 | 47.45 | 0.963 | 19.611 |
| 150 | 1.227 | 17.66 | 12.69 | 20.99 | 51.07 | 1.087 | 21.092 |
| 200 | 1.229 | 19.01 | 14.03 | 22.39 | 55.14 | 1.353 | 22.839 |
| 250 | 1.230 | 19.70 | 14.70 | 23.11 | 57.21 | 1.635 | 23.798 |
| 300 | 1.230 | 20.09 | 15.07 | 23.53 | 58.39 | 1.924 | 24.399 |
| 350 | 1.230 | 20.34 | 15.30 | 23.79 | 59.12 | 2.218 | 24.817 |
| 400 | 1.230 | 20.50 | 15.45 | 23.96 | 59.60 | 2.515 | 25.132 |
| 450 | 1.230 | 20.61 | 15.55 | 24.08 | 59.94 | 2.814 | 25.386 |
| 500 | 1.230 | 20.69 | 15.63 | 24.17 | 60.18 | 3.114 | 25.601 |
| 600 | 1.230 | 20.80 | 15.73 | 24.28 | 60.49 | 3.718 | 25.962 |
| 700 | 1.230 | 20.86 | 15.79 | 24.35 | 60.69 | 4.324 | 26.270 |
| 800 | 1.230 | 20.91 | 15.83 | 24.40 | 60.81 | 4.931 | 26.549 |
| 900 | 1.230 | 20.94 | 15.85 | 24.43 | 60.90 | 5.540 | 26.812 |

Under 30 K the mesh is too coarse for the few modes that count. By 1000 K the strain from warming has passed 1.7% in the mean or 3% in one direction, and a theory of first order gives no value.

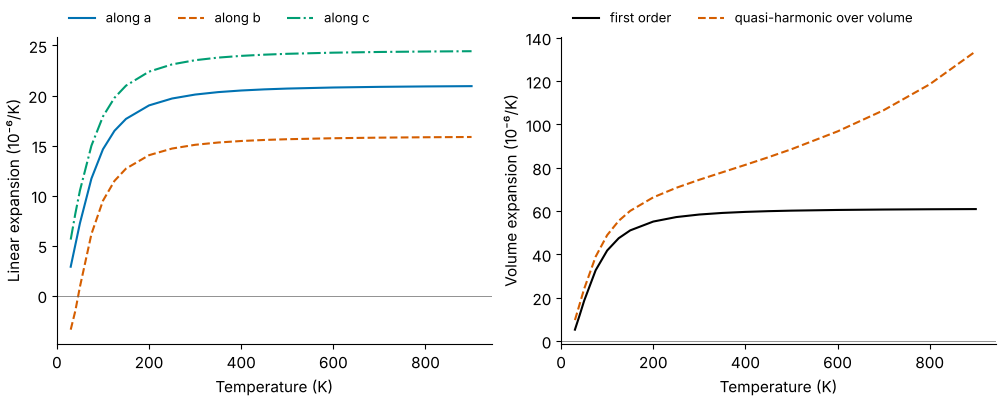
The coefficients of thermal expansion of S970, along the conventional cell's axes to first order (left) and of its volume (right). The first-order curves end before the strain from warming passes 1.7% in the mean or 3% in one direction. The quasi-harmonic curve ends where its least free energy leaves the volumes in the fit, or at 1,000 K.

#### The quasi-harmonic approximation over volume

At each of these volumes the cell's shape and the atoms were relaxed in the static potential, and the phonons were calculated again. Energies are in meV per atom, the static one being measured from the static minimum.

| Change (%) | Volume (Å³/atom) | Static energy | Static pressure (GPa) | Lowest mode (THz) | Mean (THz) | Phonons' free energy at 0 K | 300 K | 600 K | 900 K | In the fit |
| --- | --- | --- | --- | --- | --- | --- | --- | --- | --- | --- |
| −3.5 | 23.845 | 2.97 | 1.110 | 0.18 | 4.556 | 28.26 | −31.78 | −174.10 | −356.33 | yes |
| −2.0 | 24.216 | 0.98 | 0.621 | 0.16 | 4.478 | 27.78 | −33.26 | −176.97 | −360.61 | yes |
| −1.0 | 24.463 | 0.25 | 0.322 | 0.14 | 4.430 | 27.48 | −34.15 | −178.68 | −363.16 | yes |
| 0.0 | 24.710 | 0.00 | 0.000 | 0.15 | 4.377 | 27.15 | −35.12 | −180.56 | −365.96 | yes |
| 1.0 | 24.957 | 0.26 | −0.340 | 0.15 | 4.320 | 26.80 | −36.16 | −182.57 | −368.96 | yes |
| 2.0 | 25.204 | 1.05 | −0.673 | 0.15 | 4.262 | 26.44 | −37.28 | −184.74 | −372.20 | yes |
| 3.5 | 25.575 | 3.15 | −1.142 | 0.15 | 4.176 | 25.90 | −39.00 | −188.09 | −377.20 | yes |
| 5.0 | 25.946 | 6.30 | −1.569 | 0.15 | 4.093 | 25.39 | −40.76 | −191.51 | −382.30 | yes |
| 7.0 | 26.440 | 11.93 | −2.070 | 0.14 | 3.988 | 24.74 | −43.15 | −196.18 | −389.28 | yes |
| 9.5 | 27.058 | 20.91 | −2.557 | 0.11 | 3.871 | 24.01 | −46.16 | −202.08 | −398.08 | yes |

The static energy is fitted by a third-order Birch–Murnaghan curve, which gives the calculated pressures within 0.10 GPa, and the phonons' free energy by a parabola, which misses it at 300 K by at most 0.078 meV per atom. Their sum F is least at the equilibrium volume. There B = V·∂²F/∂V², α = (∂s/∂V)/B with s the entropy, and Cp = Cv + T·V·B·α².

| T (K) | Volume (Å³/atom) | B (GPa) | α volume (10⁻⁶/K) | The same to first order | Cp (J/(K mol of atoms)) |
| --- | --- | --- | --- | --- | --- |
| 0 | 24.8445 | 32.6 | 0.0 | 0.0 | 0.000 |
| 50 | 24.8549 | 32.3 | 24.1 | 18.6 | 8.936 |
| 75 | 24.8750 | 32.1 | 38.9 | 32.7 | 14.059 |
| 100 | 24.9023 | 31.8 | 48.9 | 41.8 | 17.502 |
| 125 | 24.9352 | 31.5 | 55.5 | 47.4 | 19.731 |
| 150 | 24.9714 | 31.2 | 60.1 | 51.1 | 21.206 |
| 200 | 25.0509 | 30.5 | 66.3 | 55.1 | 22.956 |
| 250 | 25.1368 | 29.9 | 70.7 | 57.2 | 23.937 |
| 300 | 25.2283 | 29.2 | 74.4 | 58.4 | 24.578 |
| 350 | 25.3239 | 28.5 | 77.9 | 59.1 | 25.054 |
| 400 | 25.4251 | 27.8 | 81.3 | 59.6 | 25.449 |
| 450 | 25.5311 | 27.1 | 84.8 | 59.9 | 25.804 |
| 500 | 25.6419 | 26.4 | 88.5 | 60.2 | 26.146 |
| 600 | 25.8804 | 24.8 | 96.8 | 60.5 | 26.850 |
| 700 | 26.1447 | 23.2 | 106.5 | 60.7 | 27.656 |
| 800 | 26.4394 | 21.5 | 118.5 | 60.8 | 28.652 |
| 900 | 26.7743 | 19.7 | 133.8 | 60.9 | 29.955 |

By 1000 K the least free energy has left the volumes in the fit, and no value is given.

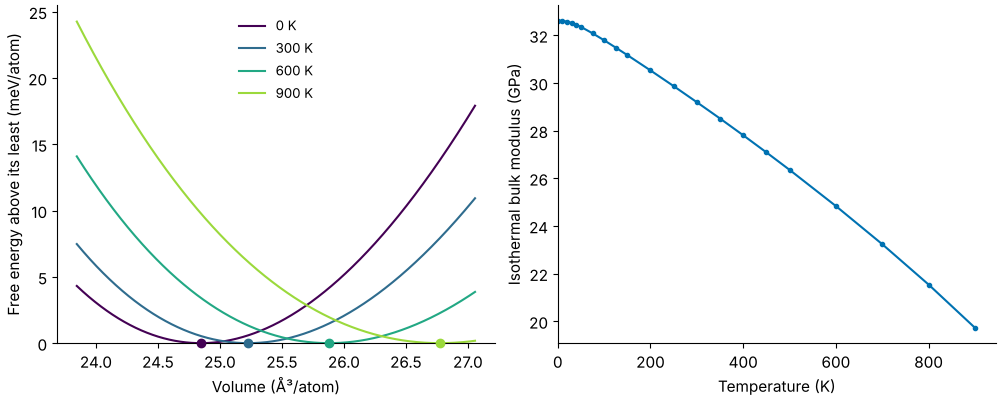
The fitted quasi-harmonic free energy of S970 against volume, each curve measured from its own lowest value, with a dot on each minimum that lies inside the range (left). The bulk modulus is the curvature at the minimum (right).

#### Error bars

The first-order calculation was repeated with a supercell of 144 atoms, a mesh of 6×6×4 and strains of ±1.0%. Its lowest mode is 0.24 THz. At 300 K the two runs give the following.

| Run | α along a (10⁻⁶/K) | along b | along c | α volume | γ = αBV/Cv | Static B (GPa) | Cp (J/(K mol of atoms)) | Entropy (J/(K mol of atoms)) |
| --- | --- | --- | --- | --- | --- | --- | --- | --- |
| Main | 20.09 | 15.07 | 23.53 | 58.39 | 1.23 | 33.66 | 24.40 | 37.44 |
| Repeated | 20.53 | 14.84 | 24.01 | 58.70 | 1.24 | 33.66 | 24.40 | 37.48 |

The fit over volume was repeated without an outer volume.

| Fit | B (GPa) | α volume (10⁻⁶/K) |
| --- | --- | --- |
| All volumes | 29.19 | 74.44 |
| Without the smallest | 30.16 | 72.11 |
| Without the largest | 29.33 | 74.78 |

| Value | Source | Arithmetic | Change |
| --- | --- | --- | --- |
| Volume expansion, first order (10⁻⁶/K) | supercell, mesh and strain | 58.70 − 58.39 | 0.31 |
| Volume expansion, first order (10⁻⁶/K) | the two theories | 74.44 − 58.39 | 16.05 |
| Volume expansion, quasi-harmonic over volume (10⁻⁶/K) | the two theories | 58.39 − 74.44 | −16.05 |
| Volume expansion, quasi-harmonic over volume (10⁻⁶/K) | the fit's range | 72.11 − 74.44 | −2.33 |
| Grüneisen parameter, αBV/Cv | supercell, mesh and strain | 1.24 − 1.23 | 0.01 |
| Grüneisen parameter, αBV/Cv | the two theories | 16.05 × 0.0211, which is BV/Cv in 10⁶ K | 0.34 |
| Cp (J/(K mol of atoms)) | supercell, mesh and strain | 24.40 − 24.40 | 0.00 |
| Cp (J/(K mol of atoms)) | the expansion's bar | 2 × 16.05/58.39 × 0.62, which is Cp − Cv | 0.34 |
| Vibrational entropy (J/(K mol of atoms)) | supercell, mesh and strain | 37.48 − 37.44 | 0.04 |
| Static bulk modulus (GPa) | supercell, mesh and strain | 33.66 − 33.66 | 0.00 |
| Bulk modulus, quasi-harmonic over volume (GPa) | the fit's range | 30.16 − 29.19 | 0.97 |

A value's bar is the root of the sum of the squares of its changes, and at least one in the last place that is printed.

### The polymorph's values

| At 300 K | Value | Error bar | The bar covers |
| --- | --- | --- | --- |
| Volume expansion, first order (10⁻⁶/K) | 58.4 | ±16.1 | supercell, mesh and strain; the two theories |
| Volume expansion, quasi-harmonic over volume (10⁻⁶/K) | 74.4 | ±16.2 | the two theories; the fit's range |
| Grüneisen parameter, αBV/Cv | 1.23 | ±0.34 | supercell, mesh and strain; the two theories |
| Cp (J/(K mol of atoms)) | 24.40 | ±0.34 | supercell, mesh and strain; the expansion's bar |
| Vibrational entropy (J/(K mol of atoms)) | 37.44 | ±0.04 | supercell, mesh and strain |
| Static bulk modulus (GPa) | 33.7 | ±0.1 | supercell, mesh and strain |
| Bulk modulus, quasi-harmonic over volume (GPa) | 29.2 | ±1.0 | the fit's range |
| Cp (J/(g K)) | 0.439 | ±0.006 | supercell, mesh and strain; the expansion's bar |
| Debye temperature of the hot limit, from the mean square frequency (K) | 296 | not calculated | nothing |

The linear expansion of S970 at 300 K, to first order and in 10⁻⁶/K, is:

| Run | Along a | Along b | Along c | Least principal value | Middle | Greatest |
| --- | --- | --- | --- | --- | --- | --- |
| Main | 20.1 | 15.1 | 23.5 | 9.8 | 16.2 | 32.4 |
| Repeated with other settings | 20.5 | 14.8 | 24.0 | 10.4 | 15.9 | 32.4 |

As a test, six supercells were drawn from the harmonic phonons' own distribution of displacements, with zero-point motion. This is the rms force that the harmonic constants miss in them, as a share of the whole, at the first of 100, 300 and 600 K where it passes 40%. A large share need not shift an element's mean frequency much.

| T (K) | All atoms of S970 | Cl | Mn | Co | Sr | Eu |
| --- | --- | --- | --- | --- | --- | --- |
| 600 | 53% | 51% | 49% | 48% | 61% | 46% |

No bar covers anharmonicity beyond the quasi-harmonic level or the functional's error. The potential has no spins, so magnetic order, its heat capacity and its coupling to the lattice are left out. In S970 53% of the rms force at 600 K isn't harmonic, so its values at that temperature and above are rough. No separate long-range electric term is added to the phonons, so the splitting of longitudinal from transverse optical modes is missing at Γ and rough near it. Values above room temperature assume that the phase survives.

The route over volume fits a parabola to the phonons' free energy and entropy. On the same volumes, other polynomials give:

| T (K) | Fit | Volume expansion (10⁻⁶/K) | Bulk modulus (GPa) |
| --- | --- | --- | --- |
| 900 | Parabola, as above | 133.8 | 19.7 |
| 900 | Cubic | 101.7 | 25.0 |
| 900 | Quartic | 82.0 | 30.8 |

So these quasi-harmonic values hang on the fit's order, which no bar covers. The higher orders also follow the noise more, so they don't replace the parabola's.

## Thermal conductivity of the lattice of polymorph S970

The phonons here are calculated in the learned interatomic potential that was used for the structure search.

Phonons carry heat in two ways. Each mode travels as a particle until it is scattered, which gives κ = Σ c·v·v·τ/V from its heat capacity c, group velocity v and lifetime τ. Where branches lie closer together than their widths, heat also passes between them like a wave. That second part, the coherence, comes from the terms of the Green–Kubo formula that join two different branches at one wave vector, each weighted by a Lorentzian of their difference in frequency with the sum of their widths. It is negligible in simple crystals, but its share grows with temperature, and it can dominate in large or soft cells. Both need the modes' widths, and so the cubic part of the energy.

### Polymorph S970

The structure (36 atoms in the primitive cell) is at rest in the potential, and its harmonic constants come from a supercell of 252 atoms.

#### How anharmonic it is

Six supercells were drawn at each temperature from the harmonic phonons' own distribution of displacements, with zero-point motion and without modes under 0.3 THz. The measure is the rms of the force that the harmonic constants miss, over the rms of the whole force. Perturbation theory is taken here to be rough where that passes 0.4.

| T (K) | All atoms | Cl | Mn | Co | Sr | Eu |
| --- | --- | --- | --- | --- | --- | --- |
| 100 | 0.206 | 0.193 | 0.205 | 0.259 | 0.222 | 0.238 |
| 300 | 0.318 | 0.300 | 0.396 | 0.359 | 0.319 | 0.333 |
| 600 | 0.533 | 0.513 | 0.489 | 0.482 | 0.611 | 0.461 |

#### Third-order force constants

Each atom of the primitive cell was moved by ±0.03 Å along each axis, together with each atom within 6.61 Å of it, in a supercell of 144 atoms. That took 64,224 supercells. From the force F on a third atom, Φ = −[F(+,+) − F(+,−) − F(−,+) + F(−,−)]/(4h²), where h is the step. The constants were kept for the 43,458 ordered sets of three atoms, the first in the primitive cell, that all lie within that range of one another. They should not depend on the order of the three, and averaging over the orders changed them by 2.44%. They should also sum to zero over any one atom, since moving the whole crystal costs nothing. The cut-off breaks that rule slightly, and restoring it changed them by 1.29%.

#### Widths

A mode decays into two others, or merges with one, at a rate given by the golden rule, and its width is that rate over 2π. The sum runs over a mesh of 144 wave vectors, of which 76 are distinct, with tetrahedra for the conservation of energy. Natural isotopes add a width that doesn't depend on temperature. Widths here are full widths in THz, and a lifetime is τ = 1/(2π × width). These are the optical modes at Γ. The rule fails for a mode that is wider than its frequency, and overstates the isotopes' width in a flat branch. No separate long-range electric term is added to the phonons, so the splitting of longitudinal from transverse optical modes is missing at Γ and rough near it.

| Mode | THz | Width at 100 K | 300 K | 600 K | From isotopes | Lifetime at 300 K (ps) |
| --- | --- | --- | --- | --- | --- | --- |
| 4 | 0.81 | 0.0363 | 0.1215 | 0.2459 | 0.0000 | 1.31 |
| 5 | 1.32 | 0.0249 | 0.0876 | 0.1783 | 0.0002 | 1.81 |
| 6 | 1.36 | 0.0303 | 0.1046 | 0.2123 | 0.0001 | 1.52 |
| 7 | 1.47 | 0.0248 | 0.0877 | 0.1787 | 0.0002 | 1.81 |
| 8 | 1.60 | 0.0312 | 0.1113 | 0.2268 | 0.0001 | 1.43 |
| 9 | 1.64 | 0.0330 | 0.1130 | 0.2291 | 0.0002 | 1.41 |
| 10 | 1.69 | 0.0236 | 0.0844 | 0.1721 | 0.0002 | 1.88 |
| 11 | 1.74 | 0.0254 | 0.0901 | 0.1834 | 0.0004 | 1.76 |
| 12 | 1.89 | 0.0366 | 0.1271 | 0.2582 | 0.0003 | 1.25 |
| 13 | 1.92 | 0.0264 | 0.0933 | 0.1898 | 0.0003 | 1.70 |
| 14 | 2.02 | 0.0317 | 0.1124 | 0.2288 | 0.0001 | 1.41 |
| 15 | 2.06 | 0.0309 | 0.1133 | 0.2316 | 0.0003 | 1.40 |
| 16 | 2.11 | 0.0303 | 0.1083 | 0.2206 | 0.0002 | 1.47 |
| 17 | 2.15 | 0.0265 | 0.0961 | 0.1961 | 0.0004 | 1.65 |
| 18 | 2.17 | 0.0303 | 0.1056 | 0.2147 | 0.0004 | 1.50 |
| 19 | 2.21 | 0.0366 | 0.1281 | 0.2605 | 0.0004 | 1.24 |
| 20 | 2.29 | 0.0424 | 0.1478 | 0.3004 | 0.0004 | 1.07 |
| 21 | 2.33 | 0.0332 | 0.1165 | 0.2370 | 0.0004 | 1.36 |
| 22 | 2.39 | 0.0440 | 0.1499 | 0.3041 | 0.0005 | 1.06 |
| 23 | 2.47 | 0.0385 | 0.1346 | 0.2738 | 0.0003 | 1.18 |
| 24 | 2.60 | 0.0471 | 0.1596 | 0.3235 | 0.0010 | 0.991 |
| 25 | 2.64 | 0.0465 | 0.1625 | 0.3306 | 0.0005 | 0.976 |
| 26 | 2.81 | 0.0483 | 0.1611 | 0.3260 | 0.0006 | 0.984 |
| 27 | 2.85 | 0.0563 | 0.1950 | 0.3963 | 0.0008 | 0.813 |
| 28 | 2.97 | 0.0425 | 0.1464 | 0.2973 | 0.0008 | 1.08 |
| 29 | 3.00 | 0.0625 | 0.2147 | 0.4360 | 0.0009 | 0.738 |
| 30 | 3.02 | 0.0516 | 0.1728 | 0.3501 | 0.0012 | 0.915 |
| 31 | 3.06 | 0.0594 | 0.1939 | 0.3915 | 0.0011 | 0.816 |
| 32 | 3.17 | 0.0537 | 0.1811 | 0.3670 | 0.0016 | 0.871 |
| 33 | 3.20 | 0.0592 | 0.1972 | 0.3992 | 0.0020 | 0.799 |
| 34 | 3.25 | 0.0647 | 0.2172 | 0.4400 | 0.0023 | 0.725 |
| 35 | 3.35 | 0.0539 | 0.1799 | 0.3641 | 0.0012 | 0.879 |
| 36 | 3.39 | 0.0506 | 0.1687 | 0.3416 | 0.0025 | 0.930 |
| 37 | 3.41 | 0.0638 | 0.2068 | 0.4174 | 0.0010 | 0.766 |
| 38 | 3.44 | 0.0627 | 0.2056 | 0.4156 | 0.0030 | 0.763 |
| 39 | 3.56 | 0.0567 | 0.1854 | 0.3748 | 0.0028 | 0.846 |
| 40 | 3.62 | 0.0615 | 0.1991 | 0.4019 | 0.0025 | 0.790 |
| 41 | 3.62 | 0.0686 | 0.2197 | 0.4429 | 0.0028 | 0.715 |
| 42 | 3.65 | 0.0636 | 0.2077 | 0.4196 | 0.0039 | 0.752 |
| 43 | 3.72 | 0.0728 | 0.2377 | 0.4802 | 0.0047 | 0.656 |
| 44 | 3.78 | 0.0727 | 0.2304 | 0.4641 | 0.0037 | 0.680 |
| 45 | 3.78 | 0.0703 | 0.2315 | 0.4681 | 0.0024 | 0.681 |
| 46 | 3.85 | 0.0797 | 0.2523 | 0.5081 | 0.0031 | 0.623 |
| 47 | 3.88 | 0.0581 | 0.1901 | 0.3843 | 0.0033 | 0.823 |
| 48 | 4.02 | 0.0653 | 0.2064 | 0.4155 | 0.0045 | 0.755 |
| 49 | 4.08 | 0.0613 | 0.1961 | 0.3954 | 0.0014 | 0.806 |
| 50 | 4.12 | 0.0867 | 0.2715 | 0.5462 | 0.0085 | 0.568 |
| 51 | 4.16 | 0.0905 | 0.2807 | 0.5639 | 0.0103 | 0.547 |
| 52 | 4.18 | 0.0756 | 0.2377 | 0.4783 | 0.0030 | 0.661 |
| 53 | 4.29 | 0.0708 | 0.2231 | 0.4489 | 0.0063 | 0.694 |
| 54 | 4.32 | 0.0802 | 0.2510 | 0.5049 | 0.0046 | 0.623 |
| 55 | 4.39 | 0.0668 | 0.2049 | 0.4111 | 0.0097 | 0.742 |
| 56 | 4.44 | 0.0703 | 0.2200 | 0.4426 | 0.0033 | 0.713 |
| 57 | 4.48 | 0.0678 | 0.2090 | 0.4196 | 0.0073 | 0.736 |
| 58 | 4.51 | 0.0964 | 0.2976 | 0.5979 | 0.0034 | 0.529 |
| 59 | 4.56 | 0.0778 | 0.2382 | 0.4781 | 0.0050 | 0.654 |
| 60 | 4.61 | 0.0800 | 0.2464 | 0.4949 | 0.0057 | 0.631 |
| 61 | 4.67 | 0.0774 | 0.2351 | 0.4715 | 0.0048 | 0.663 |
| 62 | 4.71 | 0.0768 | 0.2377 | 0.4776 | 0.0112 | 0.639 |
| 63 | 4.72 | 0.0786 | 0.2441 | 0.4907 | 0.0059 | 0.637 |
| 64 | 4.77 | 0.0800 | 0.2461 | 0.4944 | 0.0068 | 0.629 |
| 65 | 4.79 | 0.0861 | 0.2595 | 0.5199 | 0.0064 | 0.598 |
| 66 | 4.85 | 0.0874 | 0.2662 | 0.5341 | 0.0070 | 0.582 |
| 67 | 4.88 | 0.0729 | 0.2231 | 0.4479 | 0.0029 | 0.704 |
| 68 | 4.95 | 0.0795 | 0.2408 | 0.4827 | 0.0055 | 0.646 |
| 69 | 5.03 | 0.0811 | 0.2440 | 0.4888 | 0.0102 | 0.626 |
| 70 | 5.04 | 0.0842 | 0.2500 | 0.4999 | 0.0088 | 0.615 |
| 71 | 5.09 | 0.0912 | 0.2715 | 0.5432 | 0.0083 | 0.569 |
| 72 | 5.18 | 0.0980 | 0.2913 | 0.5827 | 0.0104 | 0.528 |
| 73 | 5.32 | 0.0867 | 0.2531 | 0.5053 | 0.0114 | 0.602 |
| 74 | 5.34 | 0.0952 | 0.2807 | 0.5611 | 0.0070 | 0.553 |
| 75 | 5.37 | 0.1019 | 0.3011 | 0.6019 | 0.0113 | 0.509 |
| 76 | 5.43 | 0.0901 | 0.2627 | 0.5245 | 0.0046 | 0.595 |
| 77 | 5.62 | 0.0962 | 0.2794 | 0.5575 | 0.0030 | 0.564 |
| 78 | 5.65 | 0.0882 | 0.2526 | 0.5032 | 0.0176 | 0.589 |
| 79 | 5.67 | 0.0922 | 0.2624 | 0.5222 | 0.0089 | 0.587 |
| 80 | 5.73 | 0.0865 | 0.2471 | 0.4920 | 0.0107 | 0.617 |
| 81 | 5.82 | 0.0872 | 0.2464 | 0.4902 | 0.0078 | 0.626 |
| 82 | 5.85 | 0.0886 | 0.2509 | 0.4993 | 0.0086 | 0.613 |
| 83 | 5.90 | 0.0998 | 0.2781 | 0.5523 | 0.0121 | 0.548 |
| 84 | 6.01 | 0.0920 | 0.2564 | 0.5092 | 0.0123 | 0.592 |
| 85 | 6.06 | 0.0984 | 0.2801 | 0.5577 | 0.0158 | 0.538 |
| 86 | 6.16 | 0.0804 | 0.2203 | 0.4367 | 0.0235 | 0.653 |
| 87 | 6.18 | 0.0907 | 0.2522 | 0.5007 | 0.0113 | 0.604 |
| 88 | 6.19 | 0.0882 | 0.2426 | 0.4810 | 0.0136 | 0.621 |
| 89 | 6.29 | 0.0948 | 0.2642 | 0.5247 | 0.0128 | 0.575 |
| 90 | 6.36 | 0.1135 | 0.3106 | 0.6155 | 0.0233 | 0.477 |
| 91 | 6.41 | 0.1024 | 0.2794 | 0.5537 | 0.0125 | 0.545 |
| 92 | 6.46 | 0.1086 | 0.2967 | 0.5879 | 0.0134 | 0.513 |
| 93 | 6.57 | 0.1086 | 0.2984 | 0.5915 | 0.0151 | 0.508 |
| 94 | 6.63 | 0.0925 | 0.2476 | 0.4895 | 0.0138 | 0.609 |
| 95 | 6.72 | 0.1168 | 0.3112 | 0.6148 | 0.0164 | 0.486 |
| 96 | 6.82 | 0.1037 | 0.2745 | 0.5419 | 0.0515 | 0.488 |
| 97 | 6.87 | 0.1489 | 0.3934 | 0.7764 | 0.0139 | 0.391 |
| 98 | 6.99 | 0.1168 | 0.3081 | 0.6079 | 0.0129 | 0.496 |
| 99 | 7.00 | 0.1136 | 0.3084 | 0.6107 | 0.0080 | 0.503 |
| 100 | 7.20 | 0.1150 | 0.3000 | 0.5910 | 0.0283 | 0.485 |
| 101 | 7.31 | 0.1355 | 0.3501 | 0.6889 | 0.0732 | 0.376 |
| 102 | 7.44 | 0.1667 | 0.4299 | 0.8460 | 0.0217 | 0.352 |
| 103 | 7.55 | 0.1350 | 0.3434 | 0.6745 | 0.0879 | 0.369 |
| 104 | 7.66 | 0.1295 | 0.3284 | 0.6449 | 0.0221 | 0.454 |
| 105 | 7.80 | 0.1375 | 0.3521 | 0.6921 | 0.0951 | 0.356 |
| 106 | 7.89 | 0.1397 | 0.3513 | 0.6890 | 0.0303 | 0.417 |
| 107 | 8.03 | 0.1336 | 0.3364 | 0.6597 | 0.0427 | 0.420 |
| 108 | 9.11 | 0.1556 | 0.3736 | 0.7279 | 0.1690 | 0.293 |

Over the whole mesh at 300 K, with the branches numbered by frequency and the means weighted by heat capacity:

| Branch | Mean THz | Heat capacity (kJ/(m³ K)) | Mean speed (km/s) | Mean width (THz) | Particle conductivity (mW/(m K)) |
| --- | --- | --- | --- | --- | --- |
| 1 | 0.76 | 15.4 | 1.172 | 0.0668 | 36.0 |
| 2 | 0.94 | 15.4 | 1.312 | 0.0520 | 63.0 |
| 3 | 1.09 | 15.4 | 0.966 | 0.0735 | 18.1 |
| 4 | 1.20 | 15.5 | 0.780 | 0.0723 | 12.2 |
| 5 | 1.34 | 15.5 | 0.561 | 0.0811 | 4.9 |
| 6 | 1.44 | 15.5 | 0.441 | 0.0856 | 2.4 |
| 7 | 1.52 | 15.4 | 0.397 | 0.0857 | 2.1 |
| 8 | 1.60 | 15.4 | 0.396 | 0.0918 | 1.8 |
| 9 | 1.67 | 15.4 | 0.390 | 0.0989 | 1.6 |
| 10 | 1.74 | 15.4 | 0.376 | 0.0971 | 1.6 |
| 11 | 1.80 | 15.4 | 0.339 | 0.1030 | 1.2 |
| 12 | 1.85 | 15.4 | 0.316 | 0.1015 | 1.0 |
| 13 | 1.91 | 15.4 | 0.333 | 0.1029 | 1.1 |
| 14 | 1.98 | 15.4 | 0.389 | 0.1089 | 1.4 |
| 15 | 2.04 | 15.4 | 0.313 | 0.1127 | 0.9 |
| 16 | 2.09 | 15.4 | 0.349 | 0.1130 | 1.1 |
| 17 | 2.15 | 15.4 | 0.284 | 0.1146 | 0.7 |
| 18 | 2.21 | 15.4 | 0.298 | 0.1180 | 0.8 |
| 19 | 2.27 | 15.4 | 0.344 | 0.1232 | 1.0 |
| 20 | 2.32 | 15.3 | 0.276 | 0.1293 | 0.6 |
| 21 | 2.38 | 15.3 | 0.340 | 0.1351 | 0.9 |
| 22 | 2.45 | 15.3 | 0.338 | 0.1417 | 0.8 |
| 23 | 2.51 | 15.3 | 0.356 | 0.1445 | 0.9 |
| 24 | 2.59 | 15.3 | 0.308 | 0.1504 | 0.6 |
| 25 | 2.66 | 15.3 | 0.336 | 0.1544 | 0.8 |
| 26 | 2.73 | 15.3 | 0.326 | 0.1587 | 0.7 |
| 27 | 2.79 | 15.3 | 0.395 | 0.1604 | 1.0 |
| 28 | 2.86 | 15.3 | 0.373 | 0.1638 | 0.9 |
| 29 | 2.92 | 15.2 | 0.390 | 0.1689 | 0.9 |
| 30 | 3.00 | 15.2 | 0.357 | 0.1752 | 0.8 |
| 31 | 3.06 | 15.2 | 0.279 | 0.1819 | 0.4 |
| 32 | 3.12 | 15.2 | 0.286 | 0.1832 | 0.5 |
| 33 | 3.18 | 15.2 | 0.256 | 0.1879 | 0.3 |
| 34 | 3.23 | 15.2 | 0.242 | 0.1910 | 0.3 |
| 35 | 3.28 | 15.2 | 0.287 | 0.1848 | 0.5 |
| 36 | 3.33 | 15.2 | 0.264 | 0.1845 | 0.4 |
| 37 | 3.39 | 15.1 | 0.278 | 0.1906 | 0.4 |
| 38 | 3.45 | 15.1 | 0.259 | 0.2065 | 0.3 |
| 39 | 3.50 | 15.1 | 0.259 | 0.2054 | 0.3 |
| 40 | 3.55 | 15.1 | 0.265 | 0.2117 | 0.3 |
| 41 | 3.60 | 15.1 | 0.238 | 0.2218 | 0.3 |
| 42 | 3.65 | 15.1 | 0.265 | 0.2178 | 0.3 |
| 43 | 3.71 | 15.1 | 0.250 | 0.2321 | 0.3 |
| 44 | 3.77 | 15.1 | 0.255 | 0.2265 | 0.3 |
| 45 | 3.83 | 15.0 | 0.234 | 0.2362 | 0.2 |
| 46 | 3.88 | 15.0 | 0.277 | 0.2265 | 0.3 |
| 47 | 3.94 | 15.0 | 0.267 | 0.2242 | 0.3 |
| 48 | 4.00 | 15.0 | 0.236 | 0.2277 | 0.2 |
| 49 | 4.05 | 15.0 | 0.226 | 0.2327 | 0.2 |
| 50 | 4.10 | 15.0 | 0.235 | 0.2346 | 0.2 |
| 51 | 4.15 | 15.0 | 0.197 | 0.2372 | 0.2 |
| 52 | 4.20 | 14.9 | 0.215 | 0.2378 | 0.2 |
| 53 | 4.25 | 14.9 | 0.244 | 0.2376 | 0.3 |
| 54 | 4.30 | 14.9 | 0.250 | 0.2390 | 0.3 |
| 55 | 4.35 | 14.9 | 0.238 | 0.2382 | 0.2 |
| 56 | 4.40 | 14.9 | 0.240 | 0.2365 | 0.2 |
| 57 | 4.45 | 14.9 | 0.234 | 0.2380 | 0.2 |
| 58 | 4.50 | 14.9 | 0.241 | 0.2474 | 0.2 |
| 59 | 4.55 | 14.9 | 0.259 | 0.2448 | 0.3 |
| 60 | 4.61 | 14.8 | 0.273 | 0.2444 | 0.3 |
| 61 | 4.66 | 14.8 | 0.219 | 0.2482 | 0.2 |
| 62 | 4.71 | 14.8 | 0.209 | 0.2527 | 0.2 |
| 63 | 4.75 | 14.8 | 0.214 | 0.2575 | 0.2 |
| 64 | 4.80 | 14.8 | 0.234 | 0.2572 | 0.2 |
| 65 | 4.85 | 14.8 | 0.264 | 0.2522 | 0.3 |
| 66 | 4.91 | 14.7 | 0.273 | 0.2523 | 0.3 |
| 67 | 4.97 | 14.7 | 0.279 | 0.2547 | 0.3 |
| 68 | 5.02 | 14.7 | 0.242 | 0.2611 | 0.2 |
| 69 | 5.08 | 14.7 | 0.252 | 0.2660 | 0.2 |
| 70 | 5.14 | 14.7 | 0.273 | 0.2674 | 0.3 |
| 71 | 5.20 | 14.7 | 0.250 | 0.2733 | 0.2 |
| 72 | 5.26 | 14.6 | 0.264 | 0.2783 | 0.2 |
| 73 | 5.33 | 14.6 | 0.219 | 0.2866 | 0.2 |
| 74 | 5.39 | 14.6 | 0.262 | 0.2849 | 0.2 |
| 75 | 5.46 | 14.6 | 0.254 | 0.2912 | 0.2 |
| 76 | 5.52 | 14.6 | 0.247 | 0.2844 | 0.2 |
| 77 | 5.59 | 14.5 | 0.256 | 0.2717 | 0.2 |
| 78 | 5.66 | 14.5 | 0.233 | 0.2735 | 0.2 |
| 79 | 5.72 | 14.5 | 0.250 | 0.2686 | 0.2 |
| 80 | 5.80 | 14.5 | 0.258 | 0.2717 | 0.2 |
| 81 | 5.86 | 14.4 | 0.222 | 0.2757 | 0.2 |
| 82 | 5.92 | 14.4 | 0.256 | 0.2727 | 0.2 |
| 83 | 5.99 | 14.4 | 0.259 | 0.2806 | 0.2 |
| 84 | 6.05 | 14.4 | 0.238 | 0.2803 | 0.2 |
| 85 | 6.11 | 14.3 | 0.230 | 0.2769 | 0.2 |
| 86 | 6.18 | 14.3 | 0.250 | 0.2762 | 0.2 |
| 87 | 6.24 | 14.3 | 0.243 | 0.2793 | 0.2 |
| 88 | 6.29 | 14.3 | 0.281 | 0.2913 | 0.3 |
| 89 | 6.36 | 14.2 | 0.304 | 0.2951 | 0.3 |
| 90 | 6.42 | 14.2 | 0.295 | 0.3047 | 0.3 |
| 91 | 6.47 | 14.2 | 0.276 | 0.3025 | 0.2 |
| 92 | 6.54 | 14.2 | 0.241 | 0.3137 | 0.2 |
| 93 | 6.61 | 14.2 | 0.251 | 0.3232 | 0.2 |
| 94 | 6.68 | 14.1 | 0.255 | 0.3109 | 0.2 |
| 95 | 6.76 | 14.1 | 0.242 | 0.3329 | 0.2 |
| 96 | 6.82 | 14.1 | 0.213 | 0.3436 | 0.1 |
| 97 | 6.91 | 14.0 | 0.266 | 0.3677 | 0.2 |
| 98 | 6.99 | 14.0 | 0.355 | 0.3669 | 0.3 |
| 99 | 7.10 | 14.0 | 0.282 | 0.3150 | 0.2 |
| 100 | 7.23 | 13.9 | 0.265 | 0.3805 | 0.2 |
| 101 | 7.34 | 13.9 | 0.278 | 0.4197 | 0.2 |
| 102 | 7.46 | 13.8 | 0.350 | 0.4088 | 0.3 |
| 103 | 7.58 | 13.8 | 0.179 | 0.4285 | 0.1 |
| 104 | 7.70 | 13.7 | 0.216 | 0.3694 | 0.1 |
| 105 | 7.86 | 13.6 | 0.316 | 0.3899 | 0.2 |
| 106 | 7.96 | 13.6 | 0.308 | 0.3944 | 0.2 |
| 107 | 8.10 | 13.5 | 0.493 | 0.4023 | 0.5 |
| 108 | 9.15 | 13.0 | 0.191 | 0.5908 | 0.1 |

The heat capacity comes to 1.60 MJ/(m³ K), and the last column to 0.182 W/(m K). The mean mode moves at 0.31 km/s and has a width of 0.23 THz, against a mean spacing between branches of 9.23/108 = 0.085 THz. Weighted by the particle conductivity, the median speed is 1.71 km/s, the median lifetime 3.2 ps and the median mean free path 5.6 nm.

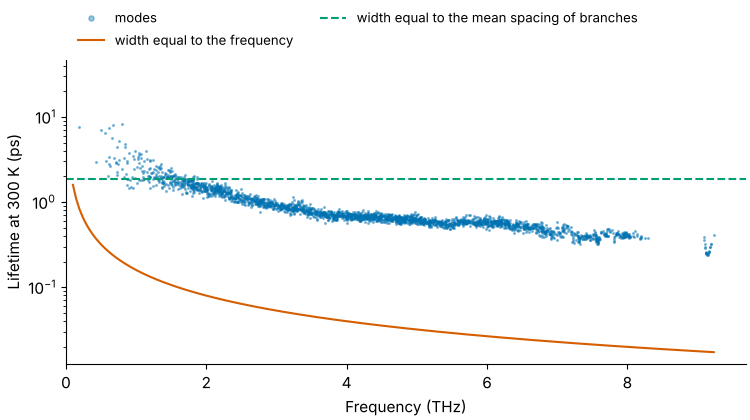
The lifetimes at 300 K of 2,500 modes of S970, picked at random from the mesh's distinct wave vectors. Modes below the dashed line overlap their neighbours, as do some above it where branches crowd. Below the solid line a mode would hardly oscillate, and none of those drawn lies there.

#### The conductivity

Conductivities are in W/(m K). x, y and z are the Cartesian axes in which the conventional cell's unit vectors are a = (1.000, 0.003, 0.000), b = (−0.021, 1.000, −0.001), c = (−0.155, −0.122, 0.980).

| T (K) | xx | yy | zz | yz | xz | xy | Mean as particles | Mean between branches | Mean in total | Width ÷ frequency, capped at 100%, mean by heat capacity |
| --- | --- | --- | --- | --- | --- | --- | --- | --- | --- | --- |
| 50 | 1.559 | 1.447 | 1.719 | −0.034 | −0.016 | −0.286 | 1.502 | 0.073 | 1.575 | 0.7% |
| 100 | 0.805 | 0.754 | 0.857 | −0.014 | −0.002 | −0.110 | 0.592 | 0.213 | 0.805 | 1.7% |
| 150 | 0.659 | 0.623 | 0.693 | −0.008 | 0.004 | −0.071 | 0.374 | 0.284 | 0.658 | 2.6% |
| 200 | 0.596 | 0.568 | 0.624 | −0.005 | 0.007 | −0.055 | 0.276 | 0.321 | 0.596 | 3.5% |
| 300 | 0.536 | 0.515 | 0.559 | −0.003 | 0.009 | −0.040 | 0.182 | 0.355 | 0.537 | 5.3% |
| 400 | 0.504 | 0.487 | 0.526 | −0.002 | 0.009 | −0.033 | 0.136 | 0.370 | 0.506 | 7.1% |
| 500 | 0.483 | 0.469 | 0.504 | −0.001 | 0.009 | −0.028 | 0.108 | 0.377 | 0.485 | 8.9% |
| 600 | 0.468 | 0.455 | 0.488 | −0.001 | 0.009 | −0.025 | 0.090 | 0.380 | 0.470 | 10.6% |
| 750 | 0.451 | 0.439 | 0.470 | −0.001 | 0.009 | −0.023 | 0.072 | 0.381 | 0.453 | 13.3% |
| 900 | 0.437 | 0.427 | 0.455 | −0.001 | 0.009 | −0.021 | 0.060 | 0.380 | 0.440 | 16.0% |

At 300 K the principal values are 0.484, 0.554 and 0.572, and the terms between branches give 66% of the mean. From 300 to 600 K the mean goes as T to the power −0.19, where particles with a classical heat capacity would give −1. The value at 50 K hangs on few modes, and is the least sure.

With the heat capacity C, the mean conductivity gives the diffusivity κ/C, which sets how fast a change of temperature spreads, and the effusivity √(κC), which sets how much heat a surface takes up.

| T (K) | κ (W/(m K)) | C (MJ/(m³ K)) | Diffusivity (mm²/s) | Effusivity (W √s/(m² K)) |
| --- | --- | --- | --- | --- |
| 100 | 0.805 | 1.16 | 0.694 | 970 |
| 300 | 0.537 | 1.60 | 0.336 | 930 |
| 600 | 0.470 | 1.66 | 0.284 | 880 |

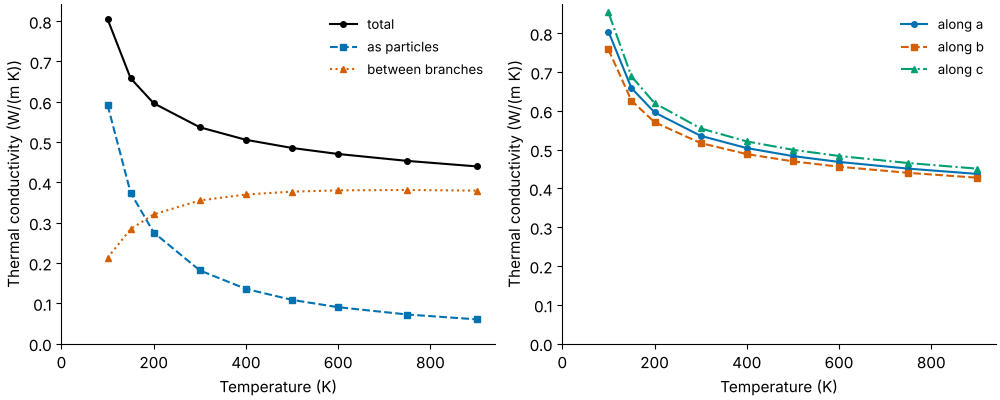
The lattice's thermal conductivity of S970, from the first run (on a mesh, with Lorentzian lines), as the mean over directions with its two parts (left), and in total along the conventional cell's axes (right).

#### Which phonons carry it

| Frequency (THz) | Particle conductivity at 300 K (mW/(m K)) |
| --- | --- |
| 0.00 to 0.46 | 19.2 |
| 0.46 to 0.92 | 78.2 |
| 0.92 to 1.38 | 36.7 |
| 1.38 to 1.85 | 11.4 |
| 1.85 to 2.31 | 7.6 |
| 2.31 to 2.77 | 5.6 |
| 2.77 to 3.23 | 4.7 |
| 3.23 to 3.69 | 3.1 |
| 3.69 to 4.15 | 2.1 |
| 4.15 to 4.62 | 2.2 |
| 4.62 to 5.08 | 2.1 |
| 5.08 to 5.54 | 1.7 |
| 5.54 to 6.00 | 1.5 |
| 6.00 to 6.46 | 1.7 |
| 6.46 to 6.92 | 1.2 |
| 6.92 to 7.39 | 0.9 |
| 7.39 to 7.85 | 0.5 |
| 7.85 to 8.31 | 1.0 |
| 8.31 to 8.77 | 0.0 |
| 8.77 to 9.23 | 0.1 |

| Mean free path up to (nm) | Share of the particle conductivity |
| --- | --- |
| 0.12 | 0.9% |
| 0.24 | 6.3% |
| 0.48 | 13.7% |
| 0.96 | 22.6% |
| 1.9 | 31.5% |
| 3.9 | 42.6% |
| 7.7 | 56.4% |
| 15 | 75.5% |
| 31 | 94.3% |

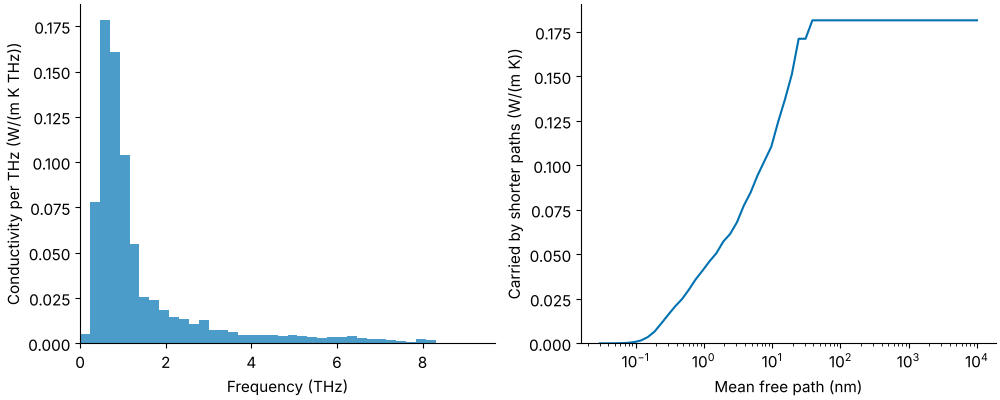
Which phonons of S970 carry the particle part of the conductivity at 300 K, by frequency (left) and accumulated over mean free path (right). Half of it comes from under 0.9 THz, and half from paths shorter than 5.6 nm.

Walls a distance L apart add a rate of about v/L to each mode. This is the mean conductivity with them, taking the terms between branches as unchanged, beside that of an isotopically pure crystal.

| T (K) | Large crystal | L = 10 nm | L = 30 nm | L = 100 nm | L = 1,000 nm | No isotopes |
| --- | --- | --- | --- | --- | --- | --- |
| 100 | 0.805 | 0.448 | 0.560 | 0.677 | 0.785 | 0.809 |
| 300 | 0.537 | 0.470 | 0.501 | 0.522 | 0.535 | 0.537 |
| 600 | 0.470 | 0.448 | 0.460 | 0.467 | 0.470 | 0.471 |

#### Convergence

At 300 K, as means over directions in W/(m K):

| Run | Wave vectors | Range of the constants (Å) | As particles | Between branches | Total |
| --- | --- | --- | --- | --- | --- |
| Main | 144 | 6.61 | 0.182 | 0.355 | 0.537 |
| Coarser mesh | 48 | 6.61 | 0.154 | 0.354 | 0.508 |
| Coarser mesh and shorter range | 48 | 5.42 | 0.159 | 0.353 | 0.512 |

The runs' differences give an error bar on the mean at 300 K. Where the finer mesh gives more, what a mesh misses is taken to go as its spacing.

| Source | Arithmetic | Change (W/(m K)) |
| --- | --- | --- |
| Mesh, carried on to an endless one | (0.537 − 0.508)/(∛(144/48) − 1) | 0.066 |
| Range of the constants | 0.512 − 0.508 | 0.004 |

The root of the sum of their squares is 0.066 W/(m K).

A finite mesh misses the longest sound waves, and relaxation times treat collisions that keep the crystal momentum as if they resisted the flow. Both tend to make the value too low, and leaving out four-phonon scattering and defects makes it too high.

### The polymorph's values

At 300 K the mean is 0.54 ± 0.07 W/(m K). That bar is the mean's alone, and covers the mesh and the range of the third-order constants, but those constants weren't tested against DFT for S970. It doesn't cover the harmonic supercell's size, four-phonon scattering, the shift of frequencies with temperature or defects, which may matter more.

At 300 K S970 conducts 0.536, 0.517 and 0.555 W/(m K) along its conventional axes a, b and c. Half of its particle part comes from mean free paths under 5.6 nm, and grains of 30 nm would bring the mean down to 0.501 W/(m K).

The potential has no spins, so magnetic order, its heat capacity and its coupling to the lattice are left out. In S970 53% of the rms force at 600 K isn't harmonic, so its values at that temperature and above are rough. No separate long-range electric term is added to the phonons, so the splitting of longitudinal from transverse optical modes is missing at Γ and rough near it. The values are for a perfect crystal, and assume that the phase survives at each temperature.



## Inelastic neutron scattering of polymorph S970

The phonons here are calculated in the learned interatomic potential that was used for the structure search.

A neutron that creates a phonon loses that phonon's energy, so the scattering at each momentum transfer Q maps the spectrum. For one mode of angular frequency ω and eigenvector e, the strength is |Σ b·exp(−Q·U·Q/2)·(Q·e)/√m|²·(n + 1)·ħ/(2ω). Σ runs over the primitive cell's N atoms, b is the natural element's coherent scattering length in pymatgen's table, U the atom's mean square displacement, m its mass and n the mode's occupation. The dynamical matrix is taken at Q with the atoms' positions in its phases, so e already holds the phase factor through which the atoms interfere. S(Q, E) is the sum of the strengths in an energy bin, averaged over the directions of Q, and divided by N and by the bin's width. Modes under 0.1 THz are left out.

### Polymorph S970

The phonons are the learned potential's, from a supercell of 252 atoms. In each of 40 shells of Q, 0.25 1/Å thick, 100 vectors were drawn at random. The table gives S(Q, E) in thousandths of fm² per meV and atom, averaged over ranges of Q in 1/Å. Empty rows are skipped. Below the optical modes the scattering comes from few of the vectors, and is the least sure. Warming fills the low modes, but its thermal factor also weakens every one-phonon line, so the warm spectrum can lie under the cold one at high energies.

| Energy (meV) | 20 K, Q 0 to 2 | 20 K, Q 2 to 4 | 20 K, Q 4 to 6 | 20 K, Q 6 to 8 | 20 K, Q 8 to 10 | 300 K, Q 2 to 10 |
| --- | --- | --- | --- | --- | --- | --- |
| 0.0 to 1.0 | 0.1 | 26.4 | 43.1 | 92.5 | 106.1 | 423.7 |
| 1.0 to 2.0 | 0.8 | 33.3 | 68.8 | 208.0 | 254.2 | 682.0 |
| 2.0 to 3.0 | 1.5 | 47.7 | 122.2 | 261.1 | 359.5 | 759.3 |
| 3.0 to 4.0 | 3.5 | 77.4 | 213.6 | 388.7 | 530.6 | 924.3 |
| 4.0 to 5.0 | 5.2 | 84.2 | 206.9 | 369.7 | 544.4 | 776.0 |
| 5.0 to 6.0 | 6.9 | 98.9 | 242.5 | 439.7 | 642.6 | 791.9 |
| 6.0 to 6.9 | 7.6 | 99.7 | 250.3 | 485.7 | 680.8 | 749.6 |
| 6.9 to 7.9 | 8.0 | 106.2 | 270.8 | 496.1 | 720.5 | 712.3 |
| 7.9 to 8.9 | 8.2 | 88.1 | 233.8 | 427.4 | 622.8 | 551.8 |
| 8.9 to 9.9 | 8.5 | 88.2 | 232.7 | 401.8 | 600.8 | 489.3 |
| 9.9 to 10.9 | 7.6 | 73.1 | 195.9 | 335.9 | 496.4 | 372.5 |
| 10.9 to 11.9 | 7.8 | 75.3 | 198.2 | 348.5 | 515.1 | 362.2 |
| 11.9 to 12.9 | 9.5 | 79.7 | 205.1 | 368.6 | 540.8 | 362.5 |
| 12.9 to 13.9 | 11.1 | 100.4 | 261.6 | 457.6 | 668.7 | 429.6 |
| 13.9 to 14.9 | 12.5 | 98.5 | 251.9 | 439.4 | 639.6 | 389.8 |
| 14.9 to 15.9 | 11.5 | 89.4 | 228.0 | 409.9 | 596.7 | 348.3 |
| 15.9 to 16.9 | 12.4 | 92.6 | 237.0 | 428.8 | 612.9 | 347.4 |
| 16.9 to 17.9 | 13.4 | 94.3 | 247.6 | 431.8 | 626.3 | 342.3 |
| 17.9 to 18.8 | 13.6 | 93.2 | 241.3 | 423.8 | 623.8 | 326.0 |
| 18.8 to 19.8 | 14.6 | 93.6 | 240.6 | 420.0 | 606.7 | 314.4 |
| 19.8 to 20.8 | 12.8 | 79.2 | 207.0 | 380.8 | 554.7 | 273.3 |
| 20.8 to 21.8 | 11.7 | 72.3 | 185.2 | 331.5 | 480.6 | 233.9 |
| 21.8 to 22.8 | 11.5 | 67.2 | 170.0 | 307.2 | 440.7 | 208.4 |
| 22.8 to 23.8 | 10.5 | 62.8 | 157.1 | 274.7 | 417.1 | 187.8 |
| 23.8 to 24.8 | 10.7 | 62.2 | 150.3 | 273.4 | 394.5 | 177.9 |
| 24.8 to 25.8 | 11.3 | 63.2 | 156.9 | 273.0 | 417.5 | 179.4 |
| 25.8 to 26.8 | 12.2 | 64.6 | 161.4 | 285.4 | 416.4 | 179.9 |
| 26.8 to 27.8 | 9.3 | 51.9 | 132.9 | 236.6 | 343.5 | 147.6 |
| 27.8 to 28.8 | 8.6 | 45.6 | 114.2 | 205.7 | 315.3 | 131.1 |
| 28.8 to 29.8 | 5.2 | 25.3 | 70.2 | 122.6 | 178.8 | 75.9 |
| 29.8 to 30.8 | 5.4 | 26.0 | 72.6 | 119.4 | 183.1 | 75.3 |
| 30.8 to 31.7 | 3.8 | 23.9 | 57.6 | 106.4 | 160.1 | 63.4 |
| 31.7 to 32.7 | 3.8 | 21.6 | 55.1 | 99.9 | 147.2 | 56.6 |
| 32.7 to 33.7 | 3.4 | 18.7 | 46.6 | 86.2 | 123.6 | 48.6 |
| 33.7 to 34.7 | 0.6 | 2.9 | 6.7 | 9.1 | 19.0 | 6.5 |
| 36.7 to 37.7 | 0.2 | 1.3 | 3.8 | 6.3 | 8.7 | 3.2 |
| 37.7 to 38.7 | 1.0 | 7.5 | 17.2 | 32.6 | 49.0 | 17.0 |

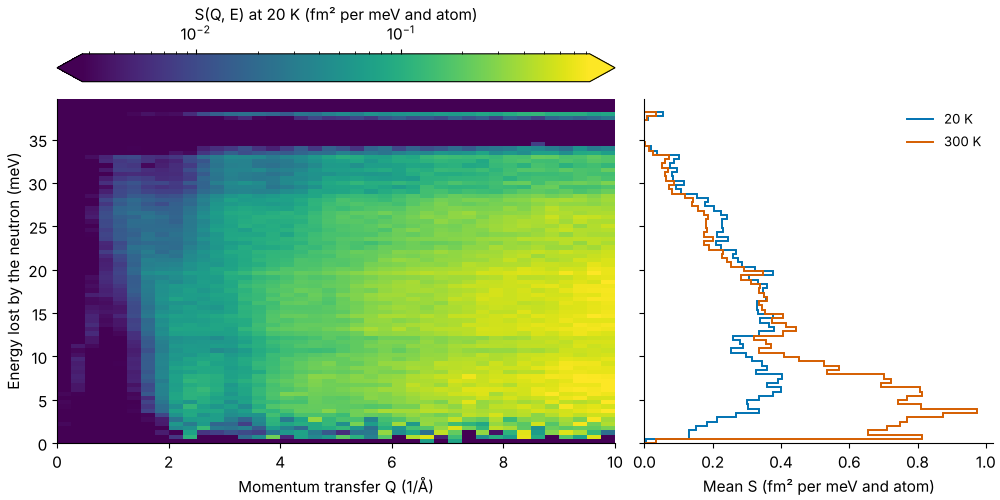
The coherent one-phonon scattering by a powder of S970 at 20 K (left, on a logarithmic scale), and its mean over Q from 2 to 10 1/Å at two temperatures (right). The speckle comes from sampling 100 vectors in each shell of Q.

These are the peaks of the mean spectrum at 20 K. A peak is a bin, 0.50 meV wide, that stands over three combined standard errors above the dip between it and any higher one. The search starts after the first bin that lies wholly above 0.1 THz, and at most the ten highest are listed.

| Energy (meV) | THz | S (fm² per meV and atom) | Standard error of S over ten batches of directions |
| --- | --- | --- | --- |
| 6.2 | 1.50 | 0.3987 | ±0.0076 |
| 7.7 | 1.86 | 0.4043 | ±0.0048 |
| 8.7 | 2.10 | 0.3603 | ±0.0055 |
| 11.2 | 2.70 | 0.2878 | ±0.0033 |
| 13.1 | 3.18 | 0.3796 | ±0.0046 |
| 14.6 | 3.54 | 0.3761 | ±0.0044 |
| 18.1 | 4.38 | 0.3580 | ±0.0059 |
| 19.6 | 4.74 | 0.3755 | ±0.0049 |
| 23.6 | 5.70 | 0.2457 | ±0.0041 |
| 26.0 | 6.30 | 0.2408 | ±0.0023 |

### Limits

As a test, six supercells were drawn from the harmonic phonons' own distribution of displacements, with zero-point motion. This is the rms force that the harmonic constants miss in them, as a share of the whole, at the first of 100, 300 and 600 K where it passes 40%. A large share need not shift an element's mean frequency much.

| T (K) | All atoms of S970 | Cl | Mn | Co | Sr | Eu |
| --- | --- | --- | --- | --- | --- | --- |
| 600 | 53% | 51% | 49% | 48% | 61% | 46% |

The bars cover the sampling alone. Incoherent scattering, absorption, scattering by several phonons and the modes' widths are left out, as is which Q and E an instrument can reach. In S970 53% of the rms force at 600 K isn't harmonic, so its values at that temperature and above are rough. No separate long-range electric term is added to the phonons, so the splitting of longitudinal from transverse optical modes is missing at Γ and rough near it. Neutrons are strongly absorbed by natural Eu, and that absorption is left out. The potential has no spins, and magnetic scattering is left out. The scattering length of Eu is complex and depends on energy, and one real number is used for it.

## Powder patterns and thermal motion of polymorph S970

DFT here is VASP in r²SCAN+rVV10.

The phonons here are calculated in the learned interatomic potential that was used for the structure search.

A powder pattern is how a laboratory would recognise the phase. The lines' places follow from the cell by Bragg's law, λ = 2d sin θ, and their strengths from the structure factor F = Σ f·exp(−2π² g·U·g)·exp(2πi g·r), summed over the atoms. Here g is the reciprocal vector of length 1/d, r an atom's place, U its tensor of mean square displacements, and f its scattering strength. For X-rays f starts at the atomic number and falls with sin θ/λ, and for neutrons it's a fixed length, which doesn't grow with the atomic number. Both come from standard tables for neutral, natural atoms. The wavelength is set to λ = 1.5406 Å (copper Kα₁) throughout.

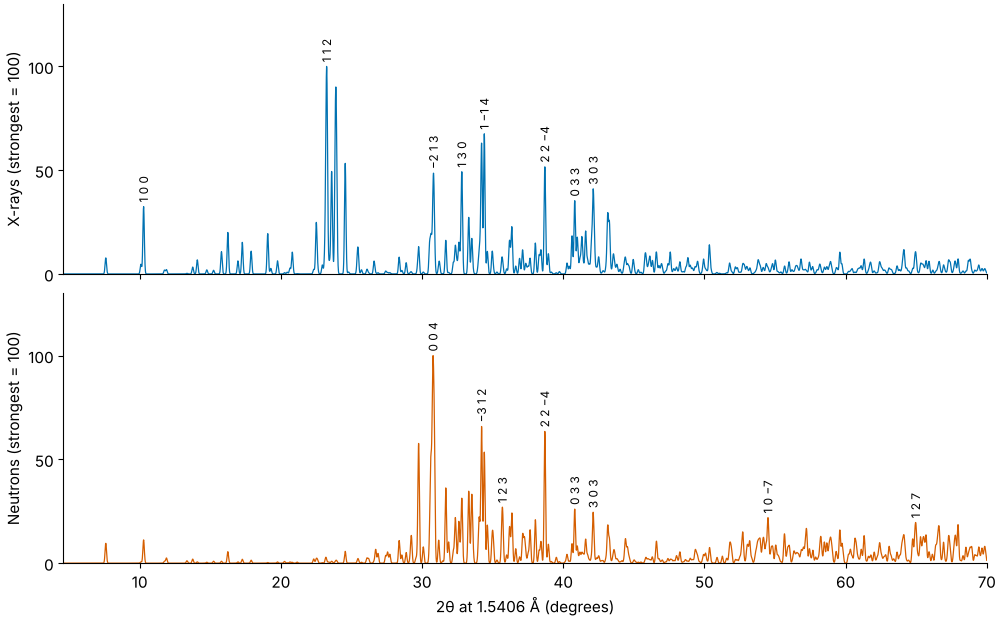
The calculated powder pattern of S970, for X-rays (top) and neutrons (bottom). Lines are given a full width of 0.12°, and some strong peaks are labelled, in the conventional cell of S970, by the reflection that adds the most at their top.

### Polymorph S970

DFT's static cell, in P1, has a = 8.660, b = 8.781 and c = 11.763 Å, with α = 96.7°, β = 98.9° and γ = 91.3°. The thermal strain comes from the learned potential's phonons in twelve strained cells. To first order it is the elastic compliance times Σ E·γ/V, where E is a mode's energy with its zero-point part, γ its Grüneisen tensor and V the volume. At 300 K that gives 0.66%, 0.51% and 0.77% along a, b and c. The cell then has a = 8.718, b = 8.826 and c = 11.853 Å, with α = 96.5°, β = 99.1° and γ = 91.6°, which is 1.9% larger in volume. The fractional coordinates are left as DFT's.

#### Thermal motion

An atom of mass m has U = Σ E·e·e*/(m·ω²), averaged over the mesh's wave vectors and summed over the branches, where E is a mode's energy with its zero-point part and e the atom's part of its eigenvector. These come from the learned potential's harmonic phonons, on a mesh of 8×8×6. A finite mesh misses a little of the longest waves' motion. At 300 K the distinct sites have the following, in Å², with B = 8π²U for the mean.

| Element and Wyckoff letter | x | y | z | Least U | Middle | Greatest | Mean U | B |
| --- | --- | --- | --- | --- | --- | --- | --- | --- |
| Cl a | 0.9414 | 0.9940 | 0.4458 | 0.0159 | 0.0204 | 0.0220 | 0.0194 | 1.53 |
| Cl a | 0.2150 | 0.1134 | 0.2387 | 0.0150 | 0.0174 | 0.0256 | 0.0194 | 1.53 |
| Cl a | 0.4223 | 0.0066 | 0.6504 | 0.0143 | 0.0159 | 0.0187 | 0.0163 | 1.29 |
| Cl a | 0.6278 | 0.2438 | 0.4008 | 0.0139 | 0.0180 | 0.0195 | 0.0171 | 1.35 |
| Cl a | 0.4300 | 0.8159 | 0.1321 | 0.0142 | 0.0179 | 0.0258 | 0.0193 | 1.53 |
| Cl a | 0.2139 | 0.7214 | 0.4442 | 0.0120 | 0.0159 | 0.0355 | 0.0211 | 1.67 |
| Cl a | 0.5612 | 0.8617 | 0.4128 | 0.0130 | 0.0140 | 0.0210 | 0.0160 | 1.26 |
| Cl a | 0.8038 | 0.0594 | 0.1654 | 0.0120 | 0.0159 | 0.0188 | 0.0156 | 1.23 |
| Cl a | 0.5832 | 0.3624 | 0.6922 | 0.0111 | 0.0157 | 0.0171 | 0.0146 | 1.16 |
| Cl a | 0.3611 | 0.0343 | 0.9303 | 0.0141 | 0.0150 | 0.0205 | 0.0165 | 1.31 |
| Cl a | 0.0385 | 0.0107 | 0.7407 | 0.0134 | 0.0164 | 0.0219 | 0.0172 | 1.36 |
| Cl a | 0.2268 | 0.3504 | 0.5122 | 0.0120 | 0.0161 | 0.0621 | 0.0300 | 2.37 |
| Cl a | 0.4628 | 0.4395 | 0.9632 | 0.0144 | 0.0155 | 0.0186 | 0.0162 | 1.28 |
| Cl a | 0.7305 | 0.7655 | 0.6834 | 0.0126 | 0.0149 | 0.0222 | 0.0166 | 1.31 |
| Cl a | 0.7919 | 0.4333 | 0.1506 | 0.0144 | 0.0148 | 0.0234 | 0.0176 | 1.39 |
| Cl a | 0.0843 | 0.6681 | 0.8944 | 0.0124 | 0.0155 | 0.0189 | 0.0156 | 1.23 |
| Cl a | 0.9530 | 0.3744 | 0.6868 | 0.0140 | 0.0190 | 0.0245 | 0.0192 | 1.51 |
| Cl a | 0.7320 | 0.1225 | 0.8769 | 0.0128 | 0.0145 | 0.0216 | 0.0163 | 1.29 |
| Cl a | 0.0965 | 0.3234 | 0.9947 | 0.0143 | 0.0171 | 0.0376 | 0.0230 | 1.82 |
| Cl a | 0.3730 | 0.6598 | 0.7358 | 0.0131 | 0.0176 | 0.0204 | 0.0170 | 1.34 |
| Cl a | 0.0646 | 0.7385 | 0.1673 | 0.0115 | 0.0156 | 0.0223 | 0.0165 | 1.30 |
| Cl a | 0.8327 | 0.5753 | 0.4340 | 0.0135 | 0.0144 | 0.0201 | 0.0160 | 1.26 |
| Cl a | 0.3820 | 0.4888 | 0.2471 | 0.0136 | 0.0160 | 0.0519 | 0.0271 | 2.14 |
| Cl a | 0.7155 | 0.7612 | 0.9662 | 0.0122 | 0.0152 | 0.0187 | 0.0154 | 1.21 |
| Mn a | 0.2939 | 0.8708 | 0.3060 | 0.0112 | 0.0154 | 0.0243 | 0.0170 | 1.34 |
| Mn a | 0.2604 | 0.5729 | 0.0613 | 0.0117 | 0.0146 | 0.0218 | 0.0160 | 1.27 |
| Co a | 0.5435 | 0.8846 | 0.8155 | 0.0121 | 0.0138 | 0.0173 | 0.0144 | 1.14 |
| Sr a | 0.5029 | 0.5588 | 0.5106 | 0.0120 | 0.0134 | 0.0198 | 0.0151 | 1.19 |
| Sr a | 0.2752 | 0.2656 | 0.7553 | 0.0127 | 0.0172 | 0.0192 | 0.0164 | 1.29 |
| Sr a | 0.0535 | 0.6946 | 0.6384 | 0.0120 | 0.0130 | 0.0269 | 0.0173 | 1.37 |
| Sr a | 0.0175 | 0.9816 | 0.9891 | 0.0129 | 0.0161 | 0.0199 | 0.0163 | 1.29 |
| Sr a | 0.7573 | 0.7598 | 0.2410 | 0.0115 | 0.0143 | 0.0228 | 0.0162 | 1.28 |
| Sr a | 0.5079 | 0.2148 | 0.1411 | 0.0127 | 0.0162 | 0.0185 | 0.0158 | 1.25 |
| Eu a | 0.7316 | 0.0834 | 0.6138 | 0.0134 | 0.0137 | 0.0155 | 0.0142 | 1.12 |
| Eu a | 0.9483 | 0.2801 | 0.3529 | 0.0118 | 0.0138 | 0.0247 | 0.0167 | 1.32 |
| Eu a | 0.8003 | 0.4562 | 0.8979 | 0.0120 | 0.0150 | 0.0167 | 0.0146 | 1.15 |

| T (K) | Mean U of Cl | Mean U of Mn | Mean U of Co | Mean U of Sr | Mean U of Eu |
| --- | --- | --- | --- | --- | --- |
| 0 | 0.0036 | 0.0028 | 0.0025 | 0.0023 | 0.0017 |
| 100 | 0.0070 | 0.0061 | 0.0054 | 0.0058 | 0.0053 |
| 200 | 0.0125 | 0.0112 | 0.0098 | 0.0109 | 0.0102 |
| 300 | 0.0183 | 0.0165 | 0.0144 | 0.0162 | 0.0152 |
| 400 | 0.0242 | 0.0219 | 0.0191 | 0.0215 | 0.0202 |
| 600 | 0.0360 | 0.0327 | 0.0285 | 0.0321 | 0.0302 |
| 900 | 0.0539 | 0.0489 | 0.0427 | 0.0481 | 0.0453 |

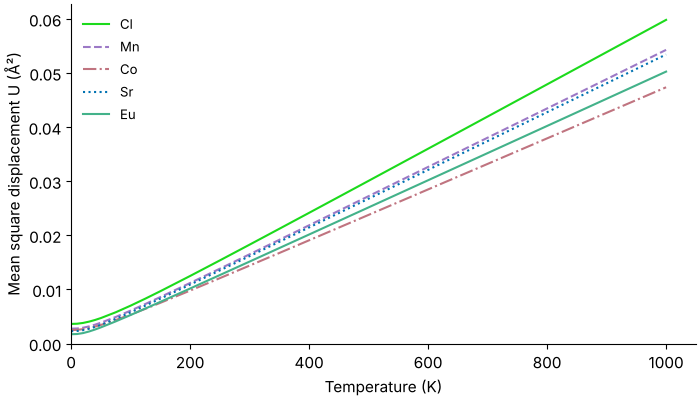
The harmonic mean square displacement along one direction in S970, averaged over directions and over each element's atoms. What remains at 0 K is zero-point motion.

#### The strongest X-ray line, worked through

For 1 −1 4, d = 2.6043 Å, so 2θ = 34.41° and sin θ/λ = 0.1920 per Å. Each element's sum is over its atoms in the calculated cell of 36, and holds their phases and thermal factors.

| Element | f (electrons) | Sum, real part | Imaginary part |
| --- | --- | --- | --- |
| Cl | 12.24 | 10.541 | −1.525 |
| Mn | 19.29 | 0.295 | −1.164 |
| Co | 21.37 | 0.845 | −0.459 |
| Sr | 30.34 | 5.188 | −1.421 |
| Eu | 52.40 | 2.479 | 0.663 |

Adding f times each sum gives |F| = 444.0 electrons. The line's strength is |F|² times the number of equivalent reflections, 2, times the Lorentz and polarisation factor (1 + cos²2θ)/(sin²θ·cos θ) = 20.1. Neutrons have the same form without the factor 1 + cos²2θ.

#### Lines

From 2θ = 3.1° to 70°, 615 distinct reflections reach 1% of the strongest for X-rays or for neutrons. These are the 150 strongest. Reflections that overlap are listed apart.

| h k l | d (Å) | 2θ (°) | Equivalents | X-ray F (electrons) | X-ray strength (strongest = 100) | Neutron F (fm) | Neutron strength (strongest = 100) |
| --- | --- | --- | --- | --- | --- | --- | --- |
| 0 0 1 | 11.6220 | 7.60 | 2 | 31.7 | 11.5 | 15.2 | 15.5 |
| 1 0 0 | 8.5988 | 10.28 | 2 | 88.0 | 48.1 | 22.3 | 18.1 |
| 1 −1 0 | 6.2841 | 14.08 | 2 | 55.5 | 10.1 | 7.1 | 1.0 |
| −1 1 1 | 5.6068 | 15.79 | 2 | 78.2 | 15.9 | 9.8 | 1.5 |
| 1 −1 1 | 5.4520 | 16.24 | 2 | 109.9 | 29.6 | 24.6 | 9.0 |
| 1 0 −2 | 5.2238 | 16.96 | 2 | 64.5 | 9.3 | 8.6 | 1.0 |
| 0 1 −2 | 5.1310 | 17.27 | 2 | 102.1 | 22.6 | 15.2 | 3.0 |
| 1 1 1 | 4.9527 | 17.90 | 2 | 90.0 | 16.3 | 13.7 | 2.3 |
| 1 1 −2 | 4.6499 | 19.07 | 2 | 127.7 | 28.8 | 6.8 | 0.5 |
| 1 0 2 | 4.4887 | 19.76 | 2 | 75.6 | 9.4 | 9.7 | 0.9 |
| 2 0 −1 | 4.2636 | 20.82 | 2 | 88.1 | 11.4 | 5.5 | 0.3 |
| 0 2 1 | 3.9471 | 22.51 | 2 | 168.6 | 35.6 | 19.8 | 3.1 |
| 1 2 −1 | 3.8459 | 23.11 | 2 | 93.5 | 10.4 | 2.9 | 0.1 |
| 2 1 −1 | 3.8299 | 23.21 | 2 | 258.5 | 78.5 | 15.3 | 1.7 |
| 1 1 2 | 3.8193 | 23.27 | 2 | 291.0 | 98.9 | 8.6 | 0.5 |
| 1 0 −3 | 3.7684 | 23.59 | 2 | 235.8 | 63.1 | 12.9 | 1.2 |
| 2 0 −2 | 3.7601 | 23.64 | 2 | 118.5 | 15.8 | 7.8 | 0.4 |
| −1 2 1 | 3.7268 | 23.86 | 2 | 278.2 | 85.8 | 12.6 | 1.1 |
| 0 2 −2 | 3.7161 | 23.93 | 2 | 267.3 | 78.7 | 13.9 | 1.3 |
| 0 1 −3 | 3.7095 | 23.97 | 2 | 98.5 | 10.7 | 10.4 | 0.7 |
| 2 −1 1 | 3.6219 | 24.56 | 2 | 275.2 | 79.0 | 37.3 | 9.2 |
| 2 1 −2 | 3.5015 | 25.42 | 2 | 91.4 | 8.1 | 12.6 | 1.0 |
| 1 2 −2 | 3.4940 | 25.47 | 2 | 120.1 | 13.9 | 22.0 | 3.0 |
| −1 1 3 | 3.3481 | 26.60 | 2 | 101.9 | 9.1 | 15.7 | 1.4 |
| 1 −2 2 | 3.3339 | 26.72 | 2 | 18.5 | 0.3 | 41.2 | 9.6 |
| −1 2 2 | 3.2338 | 27.56 | 2 | 35.9 | 1.1 | 40.1 | 8.5 |
| 2 0 −3 | 3.1426 | 28.38 | 2 | 120.4 | 11.1 | 44.9 | 10.1 |
| 0 2 −3 | 3.0894 | 28.88 | 2 | 104.3 | 8.0 | 41.3 | 8.3 |
| 2 2 −1 | 3.0514 | 29.24 | 2 | 41.1 | 1.2 | 65.0 | 20.1 |
| 1 2 −3 | 3.0012 | 29.74 | 2 | 64.7 | 2.9 | 67.0 | 20.6 |
| 1 1 3 | 2.9995 | 29.76 | 2 | 37.9 | 1.0 | 66.5 | 20.3 |
| 2 2 0 | 2.9994 | 29.76 | 2 | 146.6 | 14.9 | 106.7 | 52.2 |
| 1 2 2 | 2.9677 | 30.09 | 2 | 44.7 | 1.4 | 53.1 | 12.7 |
| 2 1 2 | 2.9254 | 30.53 | 2 | 171.7 | 19.4 | 45.6 | 9.1 |
| 0 3 0 | 2.9201 | 30.59 | 2 | 71.9 | 3.4 | 91.2 | 36.3 |
| 0 3 −1 | 2.9150 | 30.65 | 2 | 187.5 | 22.9 | 109.1 | 51.7 |
| 0 0 4 | 2.9055 | 30.75 | 2 | 147.3 | 14.0 | 140.0 | 84.6 |
| 2 2 −2 | 2.9055 | 30.75 | 2 | 17.5 | 0.2 | 53.3 | 12.3 |
| −2 1 3 | 2.9012 | 30.80 | 2 | 221.5 | 31.6 | 111.4 | 53.4 |
| 1 0 −4 | 2.8989 | 30.82 | 2 | 195.3 | 24.6 | 65.0 | 18.2 |
| 3 0 −1 | 2.8941 | 30.87 | 2 | 185.4 | 22.1 | 136.8 | 80.2 |
| 3 0 0 | 2.8663 | 31.18 | 2 | 86.2 | 4.7 | 65.2 | 17.9 |
| 1 −2 3 | 2.8220 | 31.68 | 2 | 198.9 | 24.0 | 119.9 | 58.6 |
| 1 −3 0 | 2.8049 | 31.88 | 2 | 33.0 | 0.7 | 57.9 | 13.5 |
| 2 2 1 | 2.7766 | 32.21 | 2 | 116.3 | 7.9 | 48.4 | 9.3 |
| 1 −3 1 | 2.7654 | 32.35 | 2 | 155.5 | 14.0 | 81.4 | 26.0 |
| 0 2 3 | 2.7448 | 32.60 | 2 | 138.1 | 10.9 | 66.8 | 17.3 |
| 0 3 −2 | 2.7430 | 32.62 | 2 | 142.0 | 11.5 | 63.5 | 15.6 |
| 3 1 −1 | 2.7340 | 32.73 | 2 | 121.0 | 8.3 | 39.0 | 5.8 |
| 1 3 0 | 2.7267 | 32.82 | 2 | 341.0 | 65.4 | 98.8 | 37.3 |
| 2 −2 2 | 2.7260 | 32.83 | 2 | 80.6 | 3.6 | 50.7 | 9.8 |
| −1 3 1 | 2.6895 | 33.29 | 2 | 147.1 | 11.8 | 75.5 | 21.2 |
| 3 1 0 | 2.6875 | 33.31 | 2 | 226.7 | 28.0 | 93.3 | 32.4 |
| −1 1 4 | 2.6715 | 33.52 | 2 | 181.9 | 17.8 | 100.5 | 37.1 |
| 2 0 3 | 2.6706 | 33.53 | 2 | 114.7 | 7.1 | 61.1 | 13.7 |
| 0 1 4 | 2.6649 | 33.60 | 2 | 66.6 | 2.4 | 53.5 | 10.5 |
| 2 2 −3 | 2.6323 | 34.03 | 2 | 129.6 | 8.7 | 92.2 | 30.4 |
| 1 0 4 | 2.6264 | 34.11 | 2 | 175.2 | 15.9 | 60.5 | 13.0 |
| −3 1 2 | 2.6184 | 34.22 | 2 | 413.5 | 87.8 | 163.5 | 94.5 |
| 3 −1 1 | 2.6183 | 34.22 | 2 | 85.0 | 3.7 | 54.4 | 10.5 |
| 1 −1 4 | 2.6043 | 34.41 | 2 | 444.0 | 100.0 | 157.1 | 86.4 |
| 1 −3 2 | 2.5887 | 34.62 | 2 | 179.5 | 16.1 | 92.6 | 29.7 |
| 1 3 1 | 2.5638 | 34.97 | 2 | 172.1 | 14.5 | 70.2 | 16.8 |
| 2 1 −4 | 2.5586 | 35.04 | 2 | 75.8 | 2.8 | 66.3 | 14.9 |
| 3 1 1 | 2.5164 | 35.65 | 2 | 139.8 | 9.2 | 81.9 | 22.0 |
| 1 2 3 | 2.5121 | 35.71 | 2 | 106.6 | 5.3 | 96.4 | 30.4 |
| −2 2 3 | 2.4812 | 36.17 | 2 | 156.5 | 11.1 | 52.5 | 8.8 |
| 2 1 3 | 2.4792 | 36.20 | 2 | 142.5 | 9.2 | 72.9 | 16.9 |
| 2 −3 0 | 2.4695 | 36.35 | 2 | 238.7 | 25.6 | 74.6 | 17.6 |
| −1 3 2 | 2.4678 | 36.38 | 2 | 136.7 | 8.4 | 84.1 | 22.4 |
| −2 1 4 | 2.4509 | 36.64 | 2 | 82.6 | 3.0 | 55.2 | 9.5 |
| 3 1 −3 | 2.4334 | 36.91 | 2 | 153.1 | 10.2 | 35.8 | 3.9 |
| 3 0 2 | 2.4196 | 37.13 | 2 | 170.7 | 12.5 | 69.3 | 14.6 |
| −2 3 1 | 2.4120 | 37.25 | 2 | 34.1 | 0.5 | 76.7 | 17.8 |
| −3 1 3 | 2.3873 | 37.65 | 2 | 147.4 | 9.0 | 41.5 | 5.1 |
| 3 −1 2 | 2.3871 | 37.65 | 2 | 70.6 | 2.1 | 83.0 | 20.4 |
| 2 3 0 | 2.3651 | 38.02 | 2 | 167.5 | 11.4 | 63.6 | 11.8 |
| 3 −2 1 | 2.3641 | 38.03 | 2 | 164.0 | 11.0 | 87.9 | 22.5 |
| 3 2 0 | 2.3489 | 38.29 | 2 | 167.4 | 11.2 | 57.4 | 9.5 |
| 1 −3 3 | 2.3408 | 38.42 | 2 | 195.4 | 15.2 | 73.5 | 15.5 |
| 2 2 −4 | 2.3250 | 38.70 | 2 | 414.5 | 67.3 | 188.2 | 100.0 |
| −1 2 4 | 2.3106 | 38.95 | 2 | 192.9 | 14.4 | 72.0 | 14.5 |
| 3 2 1 | 2.2192 | 40.62 | 2 | 277.9 | 27.2 | 76.6 | 15.2 |
| 0 3 3 | 2.2093 | 40.81 | 2 | 337.0 | 39.5 | 109.2 | 30.6 |
| 2 3 −3 | 2.2089 | 40.82 | 2 | 180.3 | 11.3 | 51.4 | 6.8 |
| 0 4 −1 | 2.2002 | 40.99 | 2 | 184.9 | 11.8 | 56.3 | 8.1 |
| 2 0 −5 | 2.1994 | 41.00 | 2 | 195.8 | 13.2 | 43.3 | 4.8 |
| 0 1 5 | 2.1834 | 41.32 | 2 | 275.0 | 25.6 | 54.5 | 7.5 |
| −2 2 4 | 2.1697 | 41.59 | 2 | 290.8 | 28.2 | 83.4 | 17.3 |
| 1 2 −5 | 2.1634 | 41.72 | 2 | 164.8 | 9.0 | 46.9 | 5.4 |
| 4 0 0 | 2.1497 | 42.00 | 2 | 246.5 | 19.9 | 40.9 | 4.1 |
| 3 0 3 | 2.1439 | 42.11 | 2 | 392.9 | 50.1 | 122.6 | 36.5 |
| 1 −4 1 | 2.1397 | 42.20 | 2 | 253.4 | 20.7 | 41.6 | 4.2 |
| −4 1 1 | 2.1260 | 42.49 | 2 | 158.6 | 8.0 | 37.4 | 3.3 |
| 3 −3 0 | 2.0947 | 43.15 | 2 | 362.6 | 40.4 | 110.0 | 28.2 |
| 2 −3 3 | 2.0892 | 43.27 | 2 | 336.8 | 34.6 | 85.5 | 16.9 |
| 1 3 3 | 2.0768 | 43.54 | 2 | 197.8 | 11.8 | 48.0 | 5.3 |
| 2 2 −5 | 2.0392 | 44.39 | 2 | 135.3 | 5.3 | 62.6 | 8.7 |
| 3 2 −4 | 2.0324 | 44.55 | 2 | 146.0 | 6.1 | 69.1 | 10.5 |
| 3 3 −2 | 2.0152 | 44.95 | 2 | 179.4 | 9.0 | 12.9 | 0.4 |
| 4 1 −3 | 1.9801 | 45.79 | 2 | 191.1 | 9.8 | 21.2 | 0.9 |
| 1 4 −3 | 1.9769 | 45.87 | 2 | 183.6 | 9.0 | 42.2 | 3.7 |
| −1 4 2 | 1.9655 | 46.15 | 2 | 191.6 | 9.7 | 19.0 | 0.7 |
| 0 3 4 | 1.9474 | 46.60 | 2 | 187.6 | 9.1 | 81.4 | 13.5 |
| 2 2 4 | 1.9096 | 47.58 | 2 | 217.3 | 11.6 | 21.8 | 0.9 |
| −2 4 2 | 1.8634 | 48.84 | 2 | 213.6 | 10.6 | 26.8 | 1.4 |
| −4 1 4 | 1.8247 | 49.94 | 2 | 202.9 | 9.1 | 44.2 | 3.5 |
| 4 −2 2 | 1.8110 | 50.35 | 2 | 294.4 | 18.8 | 48.4 | 4.2 |
| 3 1 4 | 1.8102 | 50.37 | 2 | 85.7 | 1.6 | 67.1 | 8.0 |
| 4 −3 1 | 1.7348 | 52.72 | 2 | 130.4 | 3.3 | 101.2 | 17.0 |
| 1 5 −1 | 1.7202 | 53.21 | 2 | 21.5 | 0.1 | 77.5 | 9.8 |
| −3 4 2 | 1.7045 | 53.73 | 2 | 88.1 | 1.5 | 79.8 | 10.2 |
| 5 1 −2 | 1.6908 | 54.21 | 2 | 99.0 | 1.8 | 92.0 | 13.4 |
| −3 1 6 | 1.6828 | 54.48 | 2 | 117.6 | 2.5 | 95.9 | 14.4 |
| 1 0 −7 | 1.6817 | 54.52 | 2 | 102.6 | 1.9 | 98.2 | 15.1 |
| 1 5 −3 | 1.6498 | 55.67 | 2 | 105.5 | 1.9 | 81.3 | 10.0 |
| 1 −4 5 | 1.6400 | 56.03 | 2 | 96.8 | 1.6 | 74.7 | 8.4 |
| 2 5 −2 | 1.6106 | 57.15 | 2 | 96.2 | 1.5 | 74.1 | 8.0 |
| 2 4 3 | 1.6085 | 57.23 | 2 | 26.2 | 0.1 | 106.1 | 16.4 |
| 2 5 0 | 1.5968 | 57.68 | 2 | 135.5 | 2.9 | 78.0 | 8.7 |
| −2 1 7 | 1.5845 | 58.18 | 2 | 175.8 | 4.8 | 78.2 | 8.7 |
| −3 3 5 | 1.5826 | 58.25 | 2 | 96.4 | 1.4 | 103.6 | 15.2 |
| 1 5 −4 | 1.5727 | 58.66 | 2 | 132.0 | 2.7 | 88.9 | 11.0 |
| 5 2 −3 | 1.5684 | 58.83 | 2 | 166.9 | 4.2 | 94.6 | 12.5 |
| −5 1 4 | 1.5659 | 58.94 | 2 | 216.1 | 7.1 | 98.4 | 13.5 |
| 3 4 2 | 1.5565 | 59.32 | 2 | 145.5 | 3.2 | 78.7 | 8.5 |
| 1 −2 7 | 1.5503 | 59.59 | 2 | 229.4 | 7.8 | 120.8 | 19.9 |
| 1 −5 4 | 1.5468 | 59.74 | 2 | 193.1 | 5.5 | 78.5 | 8.4 |
| 4 4 −2 | 1.5257 | 60.65 | 2 | 58.1 | 0.5 | 85.7 | 9.8 |
| 5 2 1 | 1.5235 | 60.75 | 2 | 21.5 | 0.1 | 82.0 | 8.9 |
| 2 5 −4 | 1.5109 | 61.31 | 2 | 98.0 | 1.3 | 83.1 | 9.0 |
| 0 5 −5 | 1.4864 | 62.43 | 2 | 140.8 | 2.6 | 86.0 | 9.4 |
| 2 1 −8 | 1.4543 | 63.97 | 2 | 119.0 | 1.8 | 90.1 | 10.0 |
| 1 −6 0 | 1.4506 | 64.15 | 2 | 206.1 | 5.3 | 80.1 | 7.9 |
| 5 2 −5 | 1.4386 | 64.75 | 2 | 119.4 | 1.8 | 85.2 | 8.8 |
| 4 −2 5 | 1.4354 | 64.91 | 2 | 129.5 | 2.1 | 81.9 | 8.1 |
| 1 2 7 | 1.4341 | 64.98 | 2 | 288.5 | 10.2 | 127.8 | 19.6 |
| 0 6 1 | 1.4279 | 65.30 | 2 | 102.4 | 1.3 | 82.1 | 8.0 |
| 0 5 4 | 1.4274 | 65.32 | 2 | 206.2 | 5.1 | 85.2 | 8.7 |
| 2 1 7 | 1.4226 | 65.57 | 2 | 71.6 | 0.6 | 82.2 | 8.0 |
| 2 2 −8 | 1.4203 | 65.69 | 2 | 109.9 | 1.4 | 86.2 | 8.8 |
| 4 1 5 | 1.4199 | 65.71 | 2 | 238.1 | 6.8 | 96.0 | 10.9 |
| 1 −1 8 | 1.4051 | 66.49 | 2 | 90.7 | 1.0 | 87.2 | 8.9 |
| −6 1 3 | 1.4034 | 66.58 | 2 | 86.2 | 0.9 | 94.6 | 10.4 |
| 2 −6 0 | 1.4025 | 66.63 | 2 | 193.4 | 4.3 | 100.3 | 11.7 |
| 5 1 −6 | 1.3969 | 66.93 | 2 | 223.7 | 5.7 | 114.9 | 15.2 |
| 6 −1 1 | 1.3907 | 67.27 | 2 | 203.5 | 4.7 | 85.2 | 8.3 |
| 6 −2 0 | 1.3812 | 67.80 | 2 | 170.0 | 3.2 | 100.3 | 11.4 |
| −1 6 2 | 1.3784 | 67.95 | 2 | 84.0 | 0.8 | 87.5 | 8.6 |
| 1 3 −8 | 1.3783 | 67.96 | 2 | 234.9 | 6.1 | 112.9 | 14.4 |

### Limits

As a test, six supercells were drawn from the harmonic phonons' own distribution of displacements, with zero-point motion. This is the rms force that the harmonic constants miss in them, as a share of the whole, at the first of 100, 300 and 600 K where it passes 40%. A large share need not shift an element's mean frequency much.

| T (K) | All atoms of S970 | Cl | Mn | Co | Sr | Eu |
| --- | --- | --- | --- | --- | --- | --- |
| 600 | 53% | 51% | 49% | 48% | 61% | 46% |

Texture, absorption, anomalous scattering and diffuse scattering are left out. The neutron pattern is the nuclei's alone, with no magnetic lines. Neutrons are strongly absorbed by natural Eu, and that absorption is left out. In S970 53% of the rms force at 600 K isn't harmonic, so its values at that temperature and above are rough. No separate long-range electric term is added to the phonons, so the splitting of longitudinal from transverse optical modes is missing at Γ and rough near it. Fluorescence from Co and Mn would raise the background at this wavelength (copper Kα₁).

DFT did not finish relaxing S970, so its peaks' angles, and their shifts in the learned potential's cell, are for a cell that isn't at DFT's minimum.

## Local structure and the atoms' vibrations of polymorph S970

The phonons here are calculated in the learned interatomic potential that was used for the structure search.

Total scattering and X-ray absorption fine structure see distances between atoms, blurred by vibration. Neighbours tend to move together, so the blur is less than their separate motions would give. For two atoms joined by the unit vector d, the mean square relative displacement is σ² = d·U₁·d + d·U₂·d − 2⟨(d·u₁)(d·u₂)⟩, where U is an atom's own mean square displacement and the last term is summed over all the phonons with their phases.

### Polymorph S970

The phonons are the learned potential's, from a supercell of 252 atoms and a mesh of 8×8×6 wave vectors. Distances are those of its static structure, with no thermal expansion.

#### Near contacts

Each row is a set of contacts that symmetry makes equal, in the first shell of its two elements. Two elements are listed if their shortest distance is within 1.25 times the larger of their nearest-neighbour distances. A shell ends at the widest gap in their distances that begins within 1.35 times the shortest. σ² is in Å². The last column is the share of the two atoms' separate motion at 300 K that their moving together removes.

| Pair | Length (Å) | In the primitive cell | σ² at 20 K | σ² at 100 K | σ² at 200 K | σ² at 300 K | σ² at 450 K | σ² at 600 K | Correlation |
| --- | --- | --- | --- | --- | --- | --- | --- | --- | --- |
| Mn–Cl | 2.398 | 1 | 0.0029 | 0.0032 | 0.0042 | 0.0056 | 0.0079 | 0.0103 | 79% |
| Mn–Cl | 2.450 | 1 | 0.0033 | 0.0037 | 0.0051 | 0.0070 | 0.0100 | 0.0131 | 77% |
| Mn–Cl | 2.471 | 1 | 0.0034 | 0.0039 | 0.0054 | 0.0074 | 0.0107 | 0.0140 | 72% |
| Mn–Cl | 2.489 | 1 | 0.0036 | 0.0041 | 0.0060 | 0.0082 | 0.0118 | 0.0155 | 70% |
| Mn–Cl | 2.497 | 1 | 0.0037 | 0.0043 | 0.0063 | 0.0087 | 0.0125 | 0.0164 | 72% |
| Mn–Cl | 2.527 | 1 | 0.0039 | 0.0046 | 0.0068 | 0.0095 | 0.0138 | 0.0181 | 63% |
| Mn–Cl | 2.529 | 1 | 0.0039 | 0.0047 | 0.0071 | 0.0099 | 0.0143 | 0.0188 | 72% |
| Mn–Cl | 2.531 | 1 | 0.0041 | 0.0051 | 0.0077 | 0.0109 | 0.0158 | 0.0208 | 72% |
| Mn–Cl | 2.531 | 1 | 0.0038 | 0.0046 | 0.0068 | 0.0095 | 0.0137 | 0.0180 | 69% |
| Mn–Cl | 2.579 | 1 | 0.0044 | 0.0057 | 0.0090 | 0.0128 | 0.0186 | 0.0246 | 62% |
| Mn–Cl | 2.643 | 1 | 0.0048 | 0.0065 | 0.0106 | 0.0152 | 0.0223 | 0.0294 | 48% |
| Co–Cl | 2.388 | 1 | 0.0034 | 0.0039 | 0.0055 | 0.0076 | 0.0109 | 0.0143 | 76% |
| Co–Cl | 2.400 | 1 | 0.0034 | 0.0038 | 0.0054 | 0.0074 | 0.0106 | 0.0140 | 74% |
| Co–Cl | 2.451 | 1 | 0.0039 | 0.0048 | 0.0073 | 0.0102 | 0.0148 | 0.0196 | 61% |
| Co–Cl | 2.494 | 1 | 0.0045 | 0.0057 | 0.0090 | 0.0127 | 0.0186 | 0.0245 | 57% |
| Co–Cl | 2.557 | 1 | 0.0048 | 0.0065 | 0.0106 | 0.0152 | 0.0223 | 0.0295 | 48% |
| Co–Cl | 2.576 | 1 | 0.0050 | 0.0068 | 0.0112 | 0.0161 | 0.0236 | 0.0313 | 43% |
| Sr–Cl | 2.856 | 1 | 0.0034 | 0.0041 | 0.0062 | 0.0087 | 0.0127 | 0.0167 | 72% |
| Sr–Cl | 2.881 | 1 | 0.0035 | 0.0042 | 0.0064 | 0.0089 | 0.0129 | 0.0170 | 67% |
| Sr–Cl | 2.881 | 1 | 0.0036 | 0.0044 | 0.0068 | 0.0096 | 0.0139 | 0.0184 | 71% |
| Sr–Cl | 2.889 | 1 | 0.0034 | 0.0043 | 0.0066 | 0.0093 | 0.0135 | 0.0177 | 64% |
| Sr–Cl | 2.890 | 1 | 0.0035 | 0.0042 | 0.0064 | 0.0090 | 0.0131 | 0.0172 | 65% |
| Sr–Cl | 2.892 | 1 | 0.0035 | 0.0042 | 0.0064 | 0.0090 | 0.0131 | 0.0173 | 66% |
| Sr–Cl | 2.907 | 1 | 0.0035 | 0.0044 | 0.0067 | 0.0095 | 0.0138 | 0.0182 | 61% |
| Sr–Cl | 2.908 | 1 | 0.0036 | 0.0044 | 0.0068 | 0.0095 | 0.0138 | 0.0182 | 61% |
| Sr–Cl | 2.914 | 1 | 0.0037 | 0.0045 | 0.0070 | 0.0098 | 0.0143 | 0.0188 | 67% |
| Sr–Cl | 2.914 | 1 | 0.0039 | 0.0051 | 0.0081 | 0.0116 | 0.0169 | 0.0223 | 73% |
| Sr–Cl | 2.920 | 1 | 0.0038 | 0.0048 | 0.0075 | 0.0105 | 0.0154 | 0.0203 | 65% |
| Sr–Cl | 2.930 | 1 | 0.0038 | 0.0047 | 0.0074 | 0.0104 | 0.0152 | 0.0201 | 66% |
| Sr–Cl | 2.942 | 1 | 0.0038 | 0.0047 | 0.0074 | 0.0104 | 0.0152 | 0.0201 | 67% |
| Sr–Cl | 2.944 | 1 | 0.0041 | 0.0053 | 0.0085 | 0.0120 | 0.0176 | 0.0233 | 63% |
| Sr–Cl | 2.948 | 1 | 0.0040 | 0.0051 | 0.0080 | 0.0114 | 0.0166 | 0.0219 | 62% |
| Sr–Cl | 2.954 | 1 | 0.0040 | 0.0052 | 0.0084 | 0.0120 | 0.0175 | 0.0231 | 63% |
| Sr–Cl | 2.964 | 1 | 0.0041 | 0.0055 | 0.0089 | 0.0127 | 0.0186 | 0.0246 | 58% |
| Sr–Cl | 2.965 | 1 | 0.0041 | 0.0054 | 0.0086 | 0.0123 | 0.0180 | 0.0238 | 59% |
| Sr–Cl | 2.970 | 1 | 0.0041 | 0.0053 | 0.0085 | 0.0122 | 0.0178 | 0.0236 | 58% |
| Sr–Cl | 2.978 | 1 | 0.0042 | 0.0056 | 0.0090 | 0.0128 | 0.0188 | 0.0249 | 53% |
| Sr–Cl | 2.988 | 1 | 0.0043 | 0.0058 | 0.0094 | 0.0135 | 0.0197 | 0.0261 | 58% |
| Sr–Cl | 2.990 | 1 | 0.0044 | 0.0062 | 0.0103 | 0.0147 | 0.0217 | 0.0287 | 55% |
| Sr–Cl | 2.991 | 1 | 0.0045 | 0.0062 | 0.0102 | 0.0146 | 0.0215 | 0.0285 | 49% |
| Sr–Cl | 3.003 | 1 | 0.0043 | 0.0059 | 0.0096 | 0.0138 | 0.0203 | 0.0269 | 61% |
| Sr–Cl | 3.007 | 1 | 0.0046 | 0.0064 | 0.0105 | 0.0152 | 0.0223 | 0.0296 | 56% |
| Sr–Cl | 3.013 | 1 | 0.0045 | 0.0062 | 0.0103 | 0.0148 | 0.0217 | 0.0287 | 54% |
| Sr–Cl | 3.016 | 1 | 0.0045 | 0.0063 | 0.0105 | 0.0151 | 0.0222 | 0.0295 | 54% |
| Sr–Cl | 3.016 | 1 | 0.0044 | 0.0063 | 0.0104 | 0.0150 | 0.0221 | 0.0292 | 44% |
| Sr–Cl | 3.019 | 1 | 0.0041 | 0.0057 | 0.0094 | 0.0134 | 0.0197 | 0.0261 | 48% |
| Sr–Cl | 3.024 | 1 | 0.0044 | 0.0061 | 0.0101 | 0.0145 | 0.0214 | 0.0283 | 53% |
| Sr–Cl | 3.026 | 1 | 0.0046 | 0.0066 | 0.0110 | 0.0159 | 0.0235 | 0.0311 | 52% |
| Sr–Cl | 3.032 | 1 | 0.0044 | 0.0063 | 0.0104 | 0.0150 | 0.0221 | 0.0292 | 49% |
| Sr–Cl | 3.037 | 1 | 0.0050 | 0.0073 | 0.0124 | 0.0180 | 0.0266 | 0.0353 | 48% |
| Sr–Cl | 3.041 | 1 | 0.0049 | 0.0072 | 0.0123 | 0.0178 | 0.0263 | 0.0348 | 60% |
| Sr–Cl | 3.067 | 1 | 0.0050 | 0.0073 | 0.0124 | 0.0180 | 0.0266 | 0.0352 | 48% |
| Sr–Cl | 3.087 | 1 | 0.0059 | 0.0097 | 0.0171 | 0.0250 | 0.0371 | 0.0493 | 41% |
| Sr–Cl | 3.108 | 1 | 0.0054 | 0.0082 | 0.0143 | 0.0208 | 0.0307 | 0.0407 | 40% |
| Sr–Cl | 3.108 | 1 | 0.0049 | 0.0077 | 0.0133 | 0.0193 | 0.0285 | 0.0378 | 38% |
| Sr–Cl | 3.128 | 1 | 0.0054 | 0.0082 | 0.0142 | 0.0206 | 0.0305 | 0.0405 | 38% |
| Sr–Cl | 3.137 | 1 | 0.0054 | 0.0088 | 0.0154 | 0.0224 | 0.0332 | 0.0441 | 32% |
| Sr–Cl | 3.152 | 1 | 0.0058 | 0.0096 | 0.0169 | 0.0248 | 0.0367 | 0.0487 | 34% |
| Sr–Cl | 3.167 | 1 | 0.0058 | 0.0093 | 0.0164 | 0.0240 | 0.0355 | 0.0472 | 30% |
| Sr–Cl | 3.174 | 1 | 0.0060 | 0.0099 | 0.0176 | 0.0257 | 0.0381 | 0.0507 | 30% |
| Sr–Cl | 3.188 | 1 | 0.0061 | 0.0104 | 0.0186 | 0.0273 | 0.0404 | 0.0537 | 26% |
| Sr–Cl | 3.218 | 1 | 0.0067 | 0.0119 | 0.0214 | 0.0315 | 0.0468 | 0.0622 | 26% |
| Sr–Cl | 3.259 | 1 | 0.0065 | 0.0119 | 0.0216 | 0.0318 | 0.0473 | 0.0628 | 16% |
| Sr–Cl | 3.299 | 1 | 0.0062 | 0.0121 | 0.0220 | 0.0324 | 0.0482 | 0.0640 | 8% |
| Sr–Cl | 3.467 | 1 | 0.0091 | 0.0206 | 0.0389 | 0.0577 | 0.0861 | 0.1146 | −4% |
| Sr–Cl | 3.528 | 1 | 0.0133 | 0.0392 | 0.0760 | 0.1134 | 0.1696 | 0.2260 | −34% |
| Eu–Cl | 2.860 | 1 | 0.0031 | 0.0039 | 0.0060 | 0.0084 | 0.0122 | 0.0161 | 65% |
| Eu–Cl | 2.870 | 1 | 0.0032 | 0.0040 | 0.0062 | 0.0088 | 0.0128 | 0.0169 | 70% |
| Eu–Cl | 2.888 | 1 | 0.0037 | 0.0049 | 0.0078 | 0.0112 | 0.0164 | 0.0217 | 71% |
| Eu–Cl | 2.901 | 1 | 0.0033 | 0.0041 | 0.0064 | 0.0091 | 0.0133 | 0.0175 | 64% |
| Eu–Cl | 2.907 | 1 | 0.0033 | 0.0042 | 0.0065 | 0.0092 | 0.0134 | 0.0176 | 64% |
| Eu–Cl | 2.927 | 1 | 0.0035 | 0.0046 | 0.0074 | 0.0105 | 0.0153 | 0.0203 | 68% |
| Eu–Cl | 2.934 | 1 | 0.0038 | 0.0050 | 0.0081 | 0.0116 | 0.0170 | 0.0225 | 63% |
| Eu–Cl | 2.954 | 1 | 0.0036 | 0.0049 | 0.0079 | 0.0112 | 0.0165 | 0.0218 | 59% |
| Eu–Cl | 2.961 | 1 | 0.0038 | 0.0052 | 0.0085 | 0.0122 | 0.0179 | 0.0237 | 57% |
| Eu–Cl | 2.977 | 1 | 0.0040 | 0.0055 | 0.0091 | 0.0131 | 0.0193 | 0.0256 | 58% |
| Eu–Cl | 2.999 | 1 | 0.0045 | 0.0068 | 0.0117 | 0.0169 | 0.0250 | 0.0331 | 56% |
| Eu–Cl | 3.010 | 1 | 0.0043 | 0.0066 | 0.0114 | 0.0165 | 0.0244 | 0.0323 | 50% |
| Eu–Cl | 3.010 | 1 | 0.0041 | 0.0060 | 0.0101 | 0.0145 | 0.0214 | 0.0284 | 47% |
| Eu–Cl | 3.017 | 1 | 0.0040 | 0.0058 | 0.0097 | 0.0139 | 0.0205 | 0.0272 | 51% |
| Eu–Cl | 3.030 | 1 | 0.0042 | 0.0062 | 0.0106 | 0.0153 | 0.0226 | 0.0299 | 51% |
| Eu–Cl | 3.041 | 1 | 0.0042 | 0.0063 | 0.0108 | 0.0156 | 0.0230 | 0.0305 | 50% |
| Eu–Cl | 3.051 | 1 | 0.0044 | 0.0067 | 0.0115 | 0.0166 | 0.0246 | 0.0326 | 40% |
| Eu–Cl | 3.064 | 1 | 0.0042 | 0.0065 | 0.0112 | 0.0162 | 0.0239 | 0.0317 | 44% |
| Eu–Cl | 3.091 | 1 | 0.0050 | 0.0079 | 0.0139 | 0.0202 | 0.0299 | 0.0397 | 43% |
| Eu–Cl | 3.095 | 1 | 0.0047 | 0.0077 | 0.0134 | 0.0196 | 0.0290 | 0.0385 | 43% |
| Eu–Cl | 3.101 | 1 | 0.0047 | 0.0074 | 0.0128 | 0.0186 | 0.0275 | 0.0365 | 42% |
| Eu–Cl | 3.102 | 1 | 0.0049 | 0.0078 | 0.0136 | 0.0199 | 0.0294 | 0.0390 | 42% |
| Eu–Cl | 3.169 | 1 | 0.0047 | 0.0083 | 0.0147 | 0.0215 | 0.0319 | 0.0424 | 30% |
| Eu–Cl | 3.175 | 1 | 0.0052 | 0.0093 | 0.0167 | 0.0245 | 0.0364 | 0.0484 | 32% |

Where a shell is narrow, a measurement sees its thermal σ² and the static variance of its lengths added together. By kind, and split at any gap of over 0.2 Å, these are:

| Pair | Contacts in the primitive cell | Mean length (Å) | Static variance (Å²) | Thermal σ² at 20 K (Å²) | At 300 K | Range of lengths (Å) | Range of σ² at 300 K |
| --- | --- | --- | --- | --- | --- | --- | --- |
| Mn–Cl | 11 | 2.513 | 0.0038 | 0.0038 | 0.0095 | 2.398 to 2.643 | 0.0056 to 0.0152 |
| Co–Cl | 6 | 2.478 | 0.0052 | 0.0042 | 0.0115 | 2.388 to 2.576 | 0.0074 to 0.0161 |
| Sr–Cl | 49 | 3.035 | 0.0199 | 0.0048 | 0.0187 | 2.856 to 3.528 | 0.0087 to 0.1134 |
| Eu–Cl | 24 | 3.006 | 0.0078 | 0.0041 | 0.0148 | 2.860 to 3.175 | 0.0084 to 0.0245 |

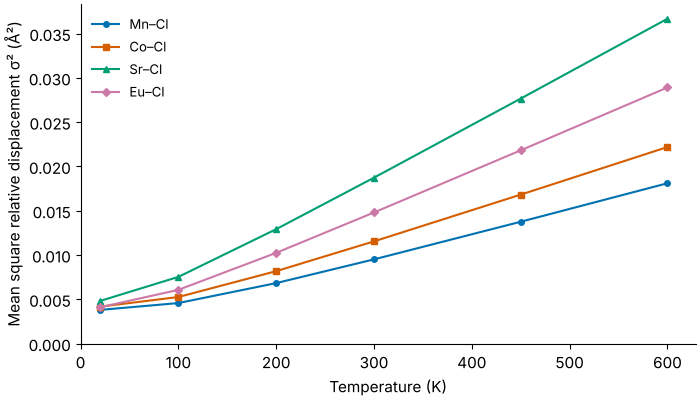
The mean σ² of each kind of near contact in S970. A stiff bond has a small value that rises slowly.

#### Pair distribution

Every pair within 13.5 Å adds a Gaussian of variance σ² at its distance. With ρᵢⱼ(r) the pairs of two elements per Å and per atom, each counted from both of its atoms, ρ the atoms per Å³ and w an element's weight, G(r) = Σ wᵢ·wⱼ·ρᵢⱼ(r)/(⟨w⟩²·r) − 4πr·ρ. Here ρ = 1/24.710. For X-rays w is taken as the atomic number, and for neutrons it is the natural element's scattering length in pymatgen's table. That length is negative for Mn, whose pairs with the other elements give negative peaks. At 300 K, in 1/Å²:

| r (Å) | X-rays | neutrons |
| --- | --- | --- |
| 1.20 | −0.61 | −0.61 |
| 1.30 | −0.66 | −0.66 |
| 1.40 | −0.71 | −0.71 |
| 1.50 | −0.76 | −0.76 |
| 1.60 | −0.81 | −0.81 |
| 1.70 | −0.86 | −0.86 |
| 1.80 | −0.92 | −0.92 |
| 1.90 | −0.97 | −0.97 |
| 2.00 | −1.02 | −1.02 |
| 2.10 | −1.07 | −1.07 |
| 2.20 | −1.09 | −1.11 |
| 2.30 | −0.93 | −1.18 |
| 2.40 | −0.51 | −1.40 |
| 2.50 | −0.41 | −1.61 |
| 2.60 | −0.75 | −1.52 |
| 2.70 | −0.74 | −1.08 |
| 2.80 | 0.65 | 0.25 |
| 2.90 | 2.62 | 1.96 |
| 3.00 | 2.80 | 2.15 |
| 3.10 | 1.56 | 1.37 |
| 3.20 | 0.51 | 1.27 |
| 3.30 | 0.11 | 2.09 |
| 3.40 | −0.04 | 2.63 |
| 3.50 | −0.28 | 2.26 |
| 3.60 | −0.55 | 1.44 |
| 3.70 | −0.74 | 0.69 |
| 3.80 | −0.87 | 0.16 |
| 3.90 | −0.96 | −0.20 |
| 4.00 | −0.95 | −0.49 |
| 4.10 | −0.74 | −0.73 |
| 4.20 | −0.40 | −0.90 |
| 4.30 | −0.14 | −1.03 |
| 4.40 | −0.06 | −1.11 |
| 4.50 | 0.02 | −1.14 |
| 4.60 | 0.40 | −1.11 |
| 4.70 | 0.97 | −0.98 |
| 4.80 | 1.29 | −0.81 |
| 4.90 | 1.03 | −0.73 |
| 5.00 | 0.51 | −0.65 |
| 5.10 | 0.20 | −0.43 |
| 5.20 | 0.15 | −0.13 |
| 5.30 | 0.16 | 0.09 |
| 5.40 | 0.08 | 0.22 |
| 5.50 | −0.07 | 0.33 |
| 5.60 | −0.11 | 0.45 |
| 5.70 | 0.00 | 0.53 |
| 5.80 | 0.11 | 0.51 |
| 5.90 | 0.12 | 0.41 |
| 6.00 | 0.07 | 0.32 |
| 6.10 | 0.04 | 0.35 |
| 6.20 | −0.01 | 0.43 |
| 6.30 | −0.18 | 0.44 |
| 6.40 | −0.39 | 0.38 |
| 6.50 | −0.51 | 0.31 |
| 6.60 | −0.50 | 0.26 |
| 6.70 | −0.39 | 0.26 |
| 6.80 | −0.24 | 0.28 |
| 6.90 | −0.14 | 0.27 |
| 7.00 | −0.14 | 0.21 |
| 7.10 | −0.18 | 0.12 |
| 7.20 | −0.17 | 0.03 |
| 7.30 | −0.15 | −0.05 |
| 7.40 | −0.14 | −0.17 |
| 7.50 | −0.16 | −0.34 |
| 7.60 | −0.15 | −0.50 |
| 7.70 | −0.14 | −0.62 |
| 7.80 | −0.21 | −0.72 |
| 7.90 | −0.35 | −0.85 |
| 8.00 | −0.48 | −0.96 |

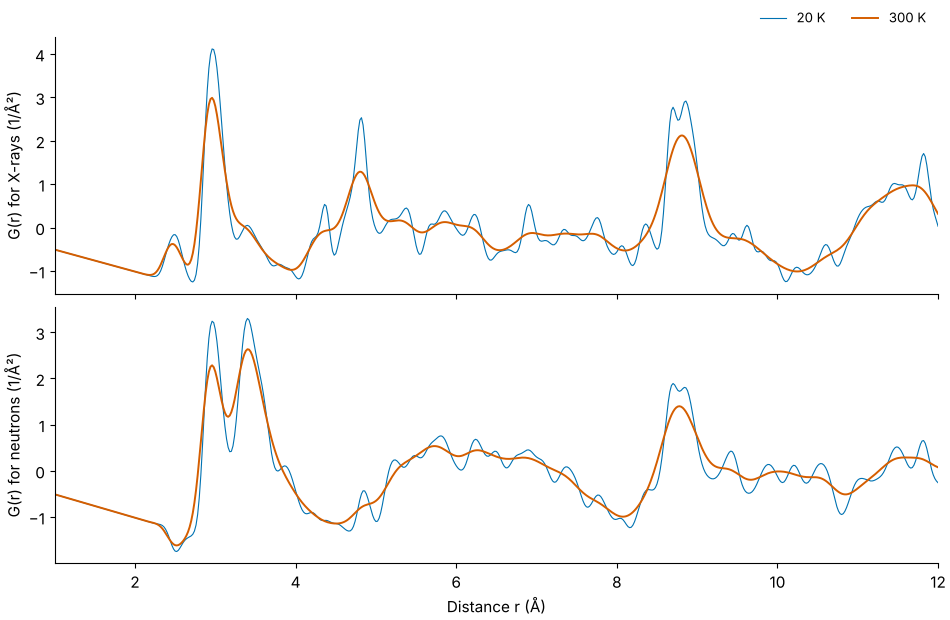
The reduced pair distribution function of S970 at 20 and 300 K, weighted for X-rays and for neutrons. The peaks' widths come from harmonic vibration alone, with no instrument's blur.

#### Kinetic energies and isotopes

An atom's kinetic energy K is half of its share of every mode's energy, and its mean force constant is its mass times its mean square angular frequency. K exceeds the classical 3kT/2 by an amount that, when hot, goes as the force constant over the mass, so among one element's sites the stiffest draws the heavy isotopes most. Modes too soft to count elsewhere are given their classical energy here. For a nominal isotope one unit heavier than the element's mean mass m, whether or not it has one, ln β = (K/kT − 3/2)/(m + 1), to first order in the mass. For the first site below at 300 K that is (40.528/25.852 − 1.5)/(35.45 + 1) = 1.86×10⁻³. Between two phases at equilibrium the difference of their 1000 ln β is the vibrational part of the fractionation, per thousand. In the heaviest elements the nucleus's size matters more.

| Element | Atoms | Nearest neighbour (Å) | K at 20 K (meV) | K at 300 K | K at 600 K | Force constant (N/m) | 1000 ln β at 300 K | At 600 K |
| --- | --- | --- | --- | --- | --- | --- | --- | --- |
| Cl | 1 | 2.888 | 13.760 | 40.528 | 78.439 | 50 | 1.86 | 0.47 |
| Cl | 1 | 2.450 | 14.197 | 40.765 | 78.562 | 57 | 2.11 | 0.53 |
| Cl | 1 | 2.400 | 17.138 | 41.529 | 78.951 | 79 | 2.92 | 0.74 |
| Cl | 1 | 2.991 | 13.713 | 40.491 | 78.419 | 49 | 1.82 | 0.46 |
| Cl | 1 | 2.529 | 16.143 | 41.285 | 78.827 | 72 | 2.66 | 0.67 |
| Cl | 1 | 2.398 | 15.935 | 41.406 | 78.893 | 76 | 2.79 | 0.71 |
| Cl | 1 | 2.471 | 16.419 | 41.371 | 78.871 | 74 | 2.75 | 0.70 |
| Cl | 1 | 2.907 | 16.113 | 41.166 | 78.764 | 68 | 2.53 | 0.64 |
| Cl | 1 | 2.870 | 16.853 | 41.382 | 78.874 | 74 | 2.76 | 0.70 |
| Cl | 1 | 2.494 | 14.948 | 40.870 | 78.613 | 60 | 2.22 | 0.56 |
| Cl | 1 | 2.914 | 15.526 | 40.999 | 78.678 | 63 | 2.36 | 0.60 |
| Cl | 1 | 2.860 | 13.577 | 40.619 | 78.486 | 52 | 1.95 | 0.49 |
| Cl | 1 | 2.497 | 15.794 | 41.113 | 78.738 | 67 | 2.48 | 0.63 |
| Cl | 1 | 2.576 | 14.753 | 40.806 | 78.581 | 58 | 2.15 | 0.54 |
| Cl | 1 | 2.988 | 14.215 | 40.637 | 78.494 | 53 | 1.97 | 0.50 |
| Cl | 1 | 2.527 | 15.735 | 41.113 | 78.738 | 67 | 2.48 | 0.63 |
| Cl | 1 | 2.970 | 14.346 | 40.698 | 78.525 | 55 | 2.04 | 0.51 |
| Cl | 1 | 2.557 | 15.094 | 40.885 | 78.621 | 60 | 2.24 | 0.56 |
| Cl | 1 | 2.579 | 13.551 | 40.570 | 78.461 | 51 | 1.90 | 0.48 |
| Cl | 1 | 2.388 | 15.677 | 41.153 | 78.759 | 68 | 2.52 | 0.64 |
| Cl | 1 | 2.531 | 15.858 | 41.205 | 78.786 | 69 | 2.58 | 0.65 |
| Cl | 1 | 2.890 | 15.309 | 40.949 | 78.653 | 62 | 2.30 | 0.58 |
| Cl | 1 | 2.489 | 14.412 | 40.901 | 78.631 | 61 | 2.25 | 0.57 |
| Cl | 1 | 2.451 | 15.309 | 40.977 | 78.668 | 63 | 2.33 | 0.59 |
| Mn | 1 | 2.398 | 14.756 | 41.115 | 78.744 | 104 | 1.62 | 0.41 |
| Mn | 1 | 2.489 | 14.015 | 40.755 | 78.557 | 88 | 1.37 | 0.35 |
| Co | 1 | 2.388 | 13.857 | 40.695 | 78.526 | 91 | 1.24 | 0.31 |
| Sr | 1 | 2.908 | 9.824 | 39.733 | 78.037 | 67 | 0.42 | 0.10 |
| Sr | 1 | 2.856 | 10.044 | 39.814 | 78.078 | 73 | 0.45 | 0.11 |
| Sr | 1 | 2.881 | 10.481 | 39.904 | 78.124 | 79 | 0.49 | 0.12 |
| Sr | 1 | 2.948 | 9.339 | 39.646 | 77.993 | 61 | 0.38 | 0.10 |
| Sr | 1 | 2.892 | 10.369 | 39.882 | 78.113 | 78 | 0.48 | 0.12 |
| Sr | 1 | 2.881 | 10.156 | 39.839 | 78.091 | 74 | 0.46 | 0.12 |
| Eu | 1 | 2.927 | 7.944 | 39.414 | 77.876 | 77 | 0.16 | 0.04 |
| Eu | 1 | 2.860 | 7.679 | 39.412 | 77.875 | 77 | 0.16 | 0.04 |
| Eu | 1 | 2.870 | 7.702 | 39.392 | 77.865 | 74 | 0.16 | 0.04 |

### Limits

As a test, six supercells were drawn from the harmonic phonons' own distribution of displacements, with zero-point motion. This is the rms force that the harmonic constants miss in them, as a share of the whole, at the first of 100, 300 and 600 K where it passes 40%. A large share need not shift an element's mean frequency much.

| T (K) | All atoms of S970 | Cl | Mn | Co | Sr | Eu |
| --- | --- | --- | --- | --- | --- | --- |
| 600 | 53% | 51% | 49% | 48% | 61% | 46% |

The motion is harmonic, so the peaks are symmetric. These values have no error bar of their own. The potential has no spins, so magnetic order, its heat capacity and its coupling to the lattice are left out. In S970 53% of the rms force at 600 K isn't harmonic, so its values at that temperature and above are rough. No separate long-range electric term is added to the phonons, so the splitting of longitudinal from transverse optical modes is missing at Γ and rough near it. The Sr–Cl shell has no clear end, as the next distance after 3.528 Å is 3.723 Å. Neutrons are strongly absorbed by natural Eu, and that absorption is left out.
